# Simulated properties of Hg2Ge3Ru3Pb4F44, polymorph S349

The nominal charges in Hg2Ge3Ru3Pb4F44 are Hg +2, Ge +4, Ru +4, Pb +4 and F -1. A structure search gave the polymorphs and their orderings their names. “The learned potential” is the interatomic potential of that search. These logs supplement a report on the compound, whose other calculations supply the inputs that aren't derived here.

S349, an ordered state, as relaxed in r²SCAN+rVV10 with no U, in fractional coordinates:
P1; a 5.273, b 9.909, c 16.175, α 107.7, β 91.7, γ 96.5
Hg 0.062 0.067 0.015
Hg 0.931 0.120 0.402
Ge 0.659 0.986 0.198
Ge 0.060 0.284 0.642
Ge 0.365 0.883 0.415
Ru 0.516 0.434 0.409
Ru 0.772 0.528 0.972
Ru 0.518 0.817 0.688
Pb 0.154 0.698 0.193
Pb 0.902 0.177 0.832
Pb 0.643 0.363 0.168
Pb 0.493 0.746 0.885
F 0.395 0.502 0.149
F 0.609 0.226 0.774
F 0.840 0.495 0.084
F 0.981 0.285 0.532
F 0.191 0.605 0.832
F 0.583 0.444 0.522
F 0.820 0.952 0.747
F 0.140 0.275 0.757
F 0.967 0.065 0.251
F 0.432 0.414 0.286
F 0.505 0.384 0.945
F 0.246 0.800 0.486
F 0.724 0.808 0.191
F 0.692 0.939 0.448
F 0.546 0.674 0.007
F 0.091 0.876 0.342
F 0.007 0.386 0.931
F 0.903 0.114 0.622
F 0.720 0.601 0.421
F 0.780 0.967 0.094
F 0.914 0.430 0.687
F 0.212 0.118 0.881
F 0.575 0.166 0.210
F 0.441 0.737 0.328
F 0.342 0.916 0.152
F 0.231 0.522 0.435
F 0.735 0.125 0.935
F 0.364 0.874 0.799
F 0.382 0.305 0.632
F 0.390 0.960 0.657
F 0.902 0.523 0.249
F 0.548 0.006 0.308
F 0.853 0.856 0.909
F 0.645 0.687 0.741
F 0.431 0.218 0.064
F 0.795 0.328 0.373
F 0.960 0.261 0.125
F 0.314 0.254 0.385
F 0.355 0.914 0.976
F 0.240 0.688 0.640
F 0.302 0.060 0.469
F 0.046 0.674 0.010
F 0.698 0.762 0.592
F 0.713 0.559 0.862
Hg has 7 or 8 F at 2.23–2.56 Å; Ge has 5 or 6 F at 1.70–1.93 Å; Ru has 6 F at 1.81–1.98 Å; Pb has 6 or 7 F at 1.97–2.63 Å (uncounted ones from 2.41).
By those neighbours, no two Hg share an anion; no two Ge share an anion; no two Ru share an anion; the Pb polyhedra share corners and edges with one another and form isolated groups and chains. All the bonds between cations and anions together form a three-dimensional network.

A calculation below may use another cell or other axes, or relax the structure again.

## Thermal expansion and heat capacity of polymorph S349

The phonons here are calculated in the learned interatomic potential that was used for the structure search.

A harmonic crystal doesn't expand. A real one does because its frequencies change with strain, so that straining it can lower the phonons' free energy at the cost of some elastic energy. Two routes are taken. The first expands to first order about the static structure, which gives every direction. The second finds the least of the free energy over several volumes, which also gives the bulk modulus against temperature, but it keeps the static shape of the cell at each volume. Neither includes the change of frequency that the phonons' own amplitudes bring.

### Polymorph S349

The structure (P1, 56 atoms) was taken from DFT and relaxed again in the learned potential, since phonons need a structure at rest in the forces that are used. Its volume went from 14.254 to 14.467 Å³ per atom, a change of 1.5%, and the furthest that an atom moved within the cell was 0.171 Å. The conventional cell is then a = 5.322, b = 9.907 and c = 16.278 Å, with α = 107.8°, β = 91.9° and γ = 96.5°.

The force constants come from moving each of the 56 atoms of the primitive cell by ±0.02 Å along three axes, in a supercell of 2744 atoms. On a mesh of 12×6×4 wave vectors, which avoids Γ, the frequencies reach 24.40 THz and average 8.81 THz. As interpolated, the lowest is imaginary, at 0.05i THz, and the 0.00% of the modes that are imaginary or under 0.1 THz are left out of every sum.

The softest interpolated modes were calculated again in supercells that hold their wave vectors, which are given in the conventional cell's reciprocal axes.

| q | Atoms in the supercell | Lowest mode as interpolated (THz) | Calculated directly (THz) |
| --- | --- | --- | --- |
| (−1/17, 1/17, 2/17) | 952 | 0.06i | 0.18 |

The mesh's modes are spread as follows, per atom of the crystal. Each mode is divided among the elements by their shares of its kinetic energy.

| Frequency (THz) | All | F | Ge | Ru | Hg | Pb |
| --- | --- | --- | --- | --- | --- | --- |
| 0.00 to 0.81 | 0.0646 | 0.0250 | 0.0063 | 0.0089 | 0.0089 | 0.0155 |
| 0.81 to 1.63 | 0.2096 | 0.0908 | 0.0181 | 0.0188 | 0.0268 | 0.0550 |
| 1.63 to 2.44 | 0.2081 | 0.1179 | 0.0152 | 0.0140 | 0.0226 | 0.0384 |
| 2.44 to 3.25 | 0.2202 | 0.1433 | 0.0127 | 0.0123 | 0.0197 | 0.0322 |
| 3.25 to 4.07 | 0.1931 | 0.1447 | 0.0069 | 0.0126 | 0.0118 | 0.0170 |
| 4.07 to 4.88 | 0.1870 | 0.1436 | 0.0057 | 0.0101 | 0.0067 | 0.0210 |
| 4.88 to 5.69 | 0.1152 | 0.0973 | 0.0048 | 0.0029 | 0.0034 | 0.0069 |
| 5.69 to 6.51 | 0.1567 | 0.1440 | 0.0038 | 0.0014 | 0.0030 | 0.0046 |
| 6.51 to 7.32 | 0.1566 | 0.1466 | 0.0019 | 0.0030 | 0.0014 | 0.0037 |
| 7.32 to 8.14 | 0.1625 | 0.1520 | 0.0025 | 0.0055 | 0.0007 | 0.0018 |
| 8.14 to 8.95 | 0.1721 | 0.1446 | 0.0113 | 0.0144 | 0.0005 | 0.0013 |
| 8.95 to 9.76 | 0.1138 | 0.0993 | 0.0055 | 0.0072 | 0.0003 | 0.0015 |
| 9.76 to 10.58 | 0.0939 | 0.0789 | 0.0104 | 0.0030 | 0.0006 | 0.0010 |
| 10.58 to 11.39 | 0.0934 | 0.0778 | 0.0131 | 0.0010 | 0.0004 | 0.0011 |
| 11.39 to 12.20 | 0.0376 | 0.0348 | 0.0017 | 0.0007 | 0.0001 | 0.0002 |
| 12.20 to 13.02 | 0.0427 | 0.0404 | 0.0006 | 0.0012 | 0.0000 | 0.0004 |
| 13.02 to 13.83 | 0.0317 | 0.0308 | 0.0002 | 0.0003 | 0.0000 | 0.0005 |
| 13.83 to 14.64 | 0.0636 | 0.0612 | 0.0006 | 0.0007 | 0.0000 | 0.0011 |
| 14.64 to 15.46 | 0.0703 | 0.0648 | 0.0005 | 0.0014 | 0.0000 | 0.0037 |
| 15.46 to 16.27 | 0.0625 | 0.0578 | 0.0002 | 0.0035 | 0.0000 | 0.0010 |
| 16.27 to 17.08 | 0.0868 | 0.0770 | 0.0033 | 0.0052 | 0.0000 | 0.0013 |
| 17.08 to 17.90 | 0.0471 | 0.0417 | 0.0019 | 0.0031 | 0.0000 | 0.0004 |
| 17.90 to 18.71 | 0.0714 | 0.0621 | 0.0055 | 0.0033 | 0.0000 | 0.0005 |
| 18.71 to 19.52 | 0.0880 | 0.0785 | 0.0041 | 0.0016 | 0.0000 | 0.0039 |
| 19.52 to 20.34 | 0.0503 | 0.0409 | 0.0090 | 0.0002 | 0.0000 | 0.0002 |
| 20.34 to 21.15 | 0.0045 | 0.0035 | 0.0010 | 0.0000 | 0.0000 | 0.0000 |
| 21.15 to 21.97 | 0.1084 | 0.0901 | 0.0006 | 0.0177 | 0.0000 | 0.0001 |
| 21.97 to 22.78 | 0.0345 | 0.0275 | 0.0002 | 0.0067 | 0.0000 | 0.0000 |
| 22.78 to 23.59 | 0.0007 | 0.0006 | 0.0002 | 0.0000 | 0.0000 | 0.0000 |
| 23.59 to 24.41 | 0.0528 | 0.0395 | 0.0131 | 0.0003 | 0.0000 | 0.0000 |

#### Heat capacity and entropy

With x = hν/kT, a mode adds k·x²eˣ/(eˣ − 1)² to the heat capacity, k[x/(eˣ − 1) − ln(1 − e⁻ˣ)] to the entropy, and hν/2 + kT ln(1 − e⁻ˣ) to the free energy. These are averaged over the mesh, and given per atom. The mean square frequency is 118.73 THz², which corresponds to a Debye temperature of (h/k)·√(5⟨ν²⟩/3) = 675 K.

| T (K) | Free energy (meV) | Energy (meV) | Entropy (k) | Cv (k) | Cv (J/(g K)) |
| --- | --- | --- | --- | --- | --- |
| 0 | 54.63 | 54.63 | 0.0000 | 0.0000 | 0.0000 |
| 30 | 54.42 | 55.02 | 0.2317 | 0.3855 | 0.0694 |
| 40 | 54.16 | 55.42 | 0.3652 | 0.5484 | 0.0987 |
| 50 | 53.79 | 55.96 | 0.5042 | 0.7020 | 0.1263 |
| 75 | 52.32 | 57.85 | 0.8557 | 1.0450 | 0.1881 |
| 100 | 50.11 | 60.42 | 1.1968 | 1.3313 | 0.2396 |
| 125 | 47.18 | 63.55 | 1.5201 | 1.5682 | 0.2822 |
| 150 | 43.57 | 67.15 | 1.8241 | 1.7661 | 0.3179 |
| 200 | 34.50 | 75.46 | 2.3767 | 2.0734 | 0.3732 |
| 250 | 23.19 | 84.89 | 2.8643 | 2.2929 | 0.4127 |
| 300 | 9.89 | 95.13 | 3.2971 | 2.4504 | 0.4410 |
| 350 | −5.16 | 105.95 | 3.6838 | 2.5646 | 0.4616 |
| 400 | −21.80 | 117.19 | 4.0321 | 2.6486 | 0.4767 |
| 450 | −39.86 | 128.74 | 4.3478 | 2.7116 | 0.4880 |
| 500 | −59.22 | 140.53 | 4.6361 | 2.7598 | 0.4967 |
| 600 | −101.43 | 164.63 | 5.1457 | 2.8267 | 0.5087 |
| 700 | −147.71 | 189.18 | 5.5849 | 2.8696 | 0.5165 |
| 800 | −197.53 | 214.04 | 5.9701 | 2.8986 | 0.5217 |
| 900 | −250.48 | 239.11 | 6.3127 | 2.9189 | 0.5254 |
| 1000 | −306.22 | 264.33 | 6.6211 | 2.9338 | 0.5280 |

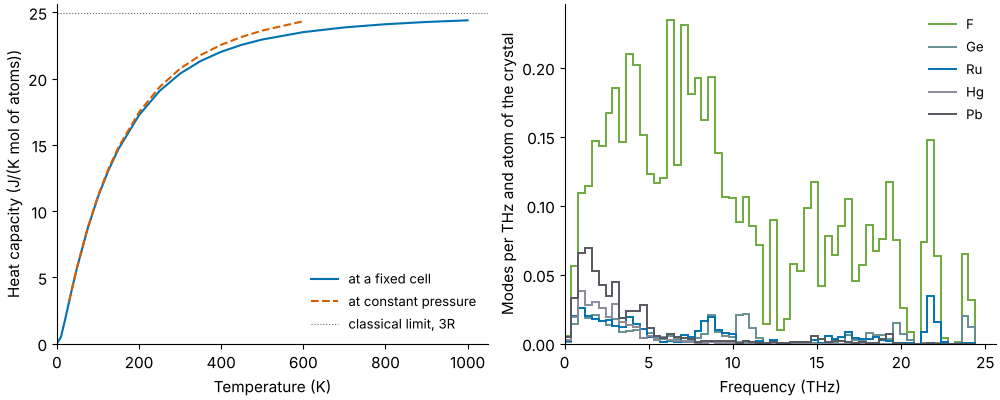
The lattice's heat capacity in S349 (left), and the density of the phonons from which it comes, divided among the elements by their shares of each mode's kinetic energy (right). The curve at constant pressure ends before the strain from warming passes 1.7% in the mean or 3% in one direction.

#### Stiffness

The cell was strained by ±0.6% in each of the six Voigt directions, with shears as engineering strains, and its atoms were relaxed each time. x, y and z are the Cartesian axes in which the conventional cell's unit vectors are a = (1.000, 0.000, 0.000), b = (−0.112, 0.994, 0.000), c = (−0.033, −0.310, 0.950). Stresses are in GPa, and positive in tension.

| Strain | xx | yy | zz | yz | xz | xy | Energy (meV/atom) | Largest shift (Å) |
| --- | --- | --- | --- | --- | --- | --- | --- | --- |
| +xx | 0.162 | 0.076 | 0.038 | 0.008 | 0.002 | −0.010 | 0.044 | 0.026 |
| −xx | −0.169 | −0.080 | −0.042 | −0.009 | −0.001 | 0.012 | 0.046 | 0.026 |
| +yy | 0.076 | 0.215 | 0.060 | 0.001 | −0.005 | −0.010 | 0.059 | 0.035 |
| −yy | −0.080 | −0.226 | −0.070 | −0.001 | 0.006 | 0.010 | 0.061 | 0.033 |
| +zz | 0.037 | 0.059 | 0.169 | −0.003 | 0.006 | 0.000 | 0.047 | 0.050 |
| −zz | −0.044 | −0.071 | −0.194 | 0.002 | −0.005 | 0.002 | 0.052 | 0.047 |
| +yz | 0.008 | −0.001 | −0.007 | 0.049 | 0.002 | −0.006 | 0.013 | 0.029 |
| −yz | −0.009 | −0.002 | −0.001 | −0.049 | −0.001 | 0.007 | 0.014 | 0.029 |
| +xz | 0.002 | −0.006 | 0.003 | 0.002 | 0.024 | 0.005 | 0.007 | 0.023 |
| −xz | −0.001 | 0.004 | −0.008 | −0.001 | −0.023 | −0.004 | 0.006 | 0.024 |
| +xy | −0.011 | −0.010 | −0.002 | −0.007 | 0.005 | 0.055 | 0.015 | 0.045 |
| −xy | 0.011 | 0.010 | 0.000 | 0.007 | −0.004 | −0.053 | 0.014 | 0.046 |

Each column of the stiffness is the difference between two such stresses over 0.012. So C₁₁ = (0.162 − (−0.169))/0.012 = 27.6 GPa. Making the matrix symmetric and giving it the relaxed structure's symmetry changes no entry by more than 0.1 GPa.

| C (GPa) | xx | yy | zz | yz | xz | xy |
| --- | --- | --- | --- | --- | --- | --- |
| xx | 27.6 | 13.0 | 6.7 | 1.4 | 0.2 | −1.8 |
| yy | 13.0 | 36.8 | 10.8 | 0.1 | −0.9 | −1.7 |
| zz | 6.7 | 10.8 | 30.2 | −0.5 | 0.9 | −0.2 |
| yz | 1.4 | 0.1 | −0.5 | 8.1 | 0.3 | −1.1 |
| xz | 0.2 | −0.9 | 0.9 | 0.3 | 3.8 | 0.8 |
| xy | −1.8 | −1.7 | −0.2 | −1.1 | 0.8 | 8.9 |

Its least eigenvalue is 3.6 GPa, so it resists every strain. Its inverse is the compliance S, and one over the sum of S's upper left nine entries is the static bulk modulus under even pressure, 16.5 GPa.

#### Grüneisen parameters

The force constants were calculated again in each of the twelve strained cells. A mode with eigenvector e and angular frequency ω then has γᵢ = −⟨e|∂D/∂εᵢ|e⟩/(2ω²) = −∂ln ω/∂εᵢ, where D is the dynamical matrix, and its volume parameter is the mean of γ along x, y and z. The optical modes at Γ are these. Modes within 0.005 THz share their mean. No separate long-range electric term is added to the phonons, so the splitting of longitudinal from transverse optical modes is missing at Γ and rough near it.

| Mode | THz | Mostly | γ xx | γ yy | γ zz | γ volume |
| --- | --- | --- | --- | --- | --- | --- |
| 4 | 0.55 | F 36% | −1.16 | 2.06 | −0.35 | 0.19 |
| 5 | 0.76 | F 39% | −0.78 | 1.57 | 1.10 | 0.63 |
| 6 | 0.77 | F 41% | 1.55 | 1.24 | 1.02 | 1.27 |
| 7 | 0.89 | F 35% | 1.03 | 1.61 | 1.21 | 1.28 |
| 8 | 0.93 | F 51% | 1.27 | 3.38 | 1.64 | 2.10 |
| 9 | 1.07 | F 49% | −1.39 | 1.94 | −0.71 | −0.05 |
| 10 | 1.10 | F 47% | 0.29 | −0.81 | 2.14 | 0.54 |
| 11 | 1.15 | F 53% | 0.74 | −0.21 | 1.89 | 0.81 |
| 12 | 1.23 | Pb 49% | 0.97 | 1.77 | 1.56 | 1.43 |
| 13 | 1.38 | F 38% | 0.84 | 1.70 | 2.23 | 1.59 |
| 14 | 1.42 | F 51% | 0.10 | 0.39 | 0.65 | 0.38 |
| 15 | 1.48 | Pb 42% | 0.12 | 1.28 | 1.45 | 0.95 |
| 16 | 1.54 | F 54% | 1.32 | 0.97 | 1.00 | 1.10 |
| 17 | 1.60 | F 64% | 1.30 | 1.27 | 1.48 | 1.35 |
| 18 | 1.75 | F 48% | 1.22 | 1.59 | 3.20 | 2.00 |
| 19 | 1.80 | F 66% | 2.90 | 1.90 | 0.21 | 1.67 |
| 20 | 1.84 | F 56% | 0.69 | 0.51 | 0.88 | 0.69 |
| 21 | 1.90 | F 65% | 2.10 | 1.36 | 2.21 | 1.89 |
| 22 | 2.01 | F 44% | 0.65 | 1.63 | 1.59 | 1.29 |
| 23 | 2.05 | F 59% | −0.25 | 1.35 | 1.41 | 0.84 |
| 24 | 2.12 | F 53% | 1.80 | 2.32 | 3.11 | 2.41 |
| 25 | 2.20 | F 65% | 1.45 | 1.16 | 2.85 | 1.82 |
| 26 | 2.25 | F 59% | 1.12 | 1.28 | 3.10 | 1.83 |
| 27 | 2.32 | F 60% | 0.15 | 1.62 | 1.63 | 1.13 |
| 28 | 2.41 | F 69% | 0.95 | 1.76 | 1.57 | 1.42 |
| 29 | 2.48 | F 80% | 1.23 | 1.70 | 0.40 | 1.11 |
| 30 | 2.56 | F 64% | 0.46 | 1.72 | 1.18 | 1.12 |
| 31 | 2.65 | F 56% | −0.03 | 0.17 | 1.37 | 0.50 |
| 32 | 2.74 | F 84% | 0.57 | 1.67 | 0.92 | 1.05 |
| 33 | 2.82 | F 72% | 1.59 | 2.02 | 2.54 | 2.05 |
| 34 | 2.91 | F 65% | 0.96 | 0.90 | 0.93 | 0.93 |
| 35 | 2.95 | F 61% | 0.93 | 0.68 | 1.06 | 0.89 |
| 36 | 3.06 | F 66% | 0.58 | 1.18 | 1.33 | 1.03 |
| 37 | 3.08 | F 54% | 1.09 | 0.98 | 0.75 | 0.94 |
| 38 | 3.12 | F 57% | 0.09 | 1.45 | 0.80 | 0.78 |
| 39 | 3.18 | F 66% | 0.41 | 1.27 | 0.54 | 0.74 |
| 40 | 3.22 | F 70% | 1.31 | 0.30 | 1.01 | 0.87 |
| 41 | 3.45 | F 66% | 1.26 | 0.01 | 0.30 | 0.52 |
| 42 | 3.47 | F 69% | 0.47 | 0.81 | 0.23 | 0.50 |
| 43 | 3.56 | F 77% | 0.07 | 0.86 | 0.84 | 0.59 |
| 44 | 3.70 | F 75% | 0.65 | 0.62 | 1.23 | 0.83 |
| 45 | 3.73 | F 78% | 0.12 | 0.53 | 0.60 | 0.42 |
| 46 | 3.89 | F 72% | 0.45 | 0.80 | 1.21 | 0.82 |
| 47 | 3.94 | F 79% | 0.79 | 1.27 | 0.16 | 0.74 |
| 48 | 3.96 | F 87% | 0.21 | 0.89 | 0.77 | 0.62 |
| 49 | 4.02 | F 77% | 0.60 | 0.69 | 0.78 | 0.69 |
| 50 | 4.07 | F 74% | 0.65 | 0.70 | 1.00 | 0.78 |
| 51 | 4.11 | F 78% | 0.57 | 0.82 | 0.31 | 0.57 |
| 52 | 4.14 | F 75% | 1.46 | 1.21 | 1.01 | 1.23 |
| 53 | 4.23 | F 84% | 0.77 | 1.63 | 0.67 | 1.02 |
| 54 | 4.24 | F 75% | 0.68 | 0.56 | 0.34 | 0.53 |
| 55 | 4.34 | F 75% | 0.34 | 0.90 | 0.61 | 0.62 |
| 56 | 4.45 | F 75% | 0.98 | 0.69 | 0.95 | 0.87 |
| 57 | 4.55 | F 78% | 0.41 | 0.72 | 0.50 | 0.54 |
| 58 | 4.56 | F 68% | 0.99 | 1.14 | 0.40 | 0.84 |
| 59 | 4.61 | F 71% | 0.46 | 0.69 | 0.90 | 0.68 |
| 60 | 4.64 | F 84% | 0.68 | 0.82 | 0.55 | 0.68 |
| 61 | 4.84 | F 76% | 0.65 | 0.77 | 0.31 | 0.58 |
| 62 | 4.94 | F 85% | 0.70 | 0.63 | 0.35 | 0.56 |
| 63 | 5.11 | F 77% | 0.87 | 1.08 | 0.03 | 0.66 |
| 64 | 5.27 | F 83% | 0.10 | 0.47 | 0.68 | 0.42 |
| 65 | 5.31 | F 85% | 0.28 | 0.55 | 0.44 | 0.42 |
| 66 | 5.45 | F 91% | 0.01 | 0.39 | 0.35 | 0.25 |
| 67 | 5.56 | F 91% | 0.56 | 0.65 | 0.64 | 0.62 |
| 68 | 5.66 | F 87% | 0.79 | 0.44 | 1.37 | 0.86 |
| 69 | 5.95 | F 85% | 1.15 | 0.67 | 0.87 | 0.90 |
| 70 | 5.98 | F 89% | 0.49 | 0.30 | 0.54 | 0.44 |
| 71 | 6.12 | F 90% | 0.41 | 0.48 | 0.39 | 0.43 |
| 72 | 6.14 | F 93% | 0.40 | 0.29 | 0.35 | 0.35 |
| 73 | 6.23 | F 96% | 0.01 | 1.05 | 0.58 | 0.55 |
| 74 | 6.27 | F 96% | 0.51 | 0.03 | 0.25 | 0.26 |
| 75 | 6.39 | F 89% | 0.27 | 0.63 | 0.42 | 0.44 |
| 76 | 6.43 | F 85% | 0.16 | 0.33 | 0.60 | 0.37 |
| 77 | 6.51 | F 93% | 0.25 | 0.54 | 0.49 | 0.43 |
| 78 | 6.58 | F 91% | 0.14 | 0.28 | 0.41 | 0.28 |
| 79 | 6.71 | F 93% | 0.39 | 0.51 | 0.20 | 0.37 |
| 80 | 6.92 | F 89% | 0.16 | 0.44 | 0.40 | 0.33 |
| 81 | 7.00 | F 96% | 0.31 | 0.51 | −0.04 | 0.26 |
| 82 | 7.06 | F 97% | 0.18 | 0.43 | 0.33 | 0.31 |
| 83 | 7.11 | F 95% | 0.27 | 0.28 | 0.25 | 0.27 |
| 84 | 7.19 | F 94% | 0.37 | 0.32 | 0.51 | 0.40 |
| 85 | 7.32 | F 96% | 0.37 | 0.36 | 0.17 | 0.30 |
| 86 | 7.36 | F 97% | 0.39 | 0.36 | 0.10 | 0.28 |
| 87 | 7.46 | F 94% | 0.24 | 0.56 | 0.32 | 0.38 |
| 88 | 7.62 | F 95% | 0.36 | 0.62 | 0.06 | 0.35 |
| 89 | 7.67 | F 95% | 0.11 | 0.22 | 0.15 | 0.16 |
| 90 | 7.73 | F 96% | 0.25 | 0.31 | 0.35 | 0.30 |
| 91 | 7.99 | F 93% | 0.26 | 0.22 | 0.15 | 0.21 |
| 92 | 8.04 | F 95% | 0.09 | 0.25 | 0.17 | 0.17 |
| 93 | 8.06 | F 92% | 0.40 | 0.36 | 0.25 | 0.34 |
| 94 | 8.12 | F 87% | 0.26 | 0.47 | 0.21 | 0.31 |
| 95 | 8.17 | F 91% | 0.32 | 0.29 | 0.17 | 0.26 |
| 96 | 8.33 | F 82% | 0.12 | 0.10 | 0.27 | 0.16 |
| 97 | 8.48 | F 83% | 0.57 | 0.40 | 0.43 | 0.47 |
| 98 | 8.51 | F 88% | 0.70 | 0.49 | 0.27 | 0.49 |
| 99 | 8.61 | F 79% | 0.35 | 0.20 | 0.45 | 0.33 |
| 100 | 8.64 | F 88% | 0.39 | 0.46 | 0.45 | 0.44 |
| 101 | 8.71 | F 79% | 0.34 | 0.18 | 0.42 | 0.31 |
| 102 | 8.75 | F 81% | 0.44 | 0.33 | 0.31 | 0.36 |
| 103 | 8.81 | F 86% | 0.41 | 0.07 | 0.51 | 0.33 |
| 104 | 8.96 | F 82% | 0.20 | 0.18 | 0.23 | 0.20 |
| 105 | 9.05 | F 85% | 0.25 | 0.50 | 0.22 | 0.32 |
| 106 | 9.17 | F 87% | 0.23 | 0.64 | 0.38 | 0.42 |
| 107 | 9.34 | F 88% | 0.23 | 0.30 | 0.31 | 0.28 |
| 108 | 9.52 | F 87% | 0.21 | 0.50 | 0.24 | 0.32 |
| 109 | 9.60 | F 87% | −0.03 | 0.10 | 0.06 | 0.04 |
| 110 | 9.69 | F 86% | 0.18 | 0.31 | 0.41 | 0.30 |
| 111 | 9.81 | F 93% | 0.24 | 0.53 | 0.43 | 0.40 |
| 112 | 9.98 | F 86% | 0.28 | 0.49 | 0.97 | 0.58 |
| 113 | 10.18 | F 81% | 0.33 | 0.42 | 1.53 | 0.76 |
| 114 | 10.30 | F 79% | 0.40 | 0.22 | 0.20 | 0.27 |
| 115 | 10.50 | F 82% | 0.04 | 0.21 | 0.49 | 0.25 |
| 116 | 10.66 | F 84% | 0.32 | 0.55 | 0.18 | 0.35 |
| 117 | 10.69 | F 80% | 0.22 | 0.32 | 0.15 | 0.23 |
| 118 | 10.91 | F 77% | 0.09 | 0.20 | 0.18 | 0.16 |
| 119 | 11.00 | F 77% | 0.30 | 0.00 | 0.20 | 0.17 |
| 120 | 11.14 | F 94% | 0.48 | 0.02 | 1.61 | 0.71 |
| 121 | 11.41 | F 92% | 0.37 | −0.09 | 0.24 | 0.17 |
| 122 | 11.67 | F 93% | 0.34 | 0.30 | 0.28 | 0.30 |
| 123 | 11.99 | F 98% | 0.51 | 0.41 | 0.19 | 0.37 |
| 124 | 12.29 | F 93% | 0.25 | 0.18 | 0.29 | 0.24 |
| 125 | 12.43 | F 96% | 0.21 | 0.16 | 0.34 | 0.24 |
| 126 | 13.45 | F 97% | 0.22 | 0.62 | 0.32 | 0.39 |
| 127 | 13.71 | F 97% | 0.15 | 0.30 | 0.49 | 0.31 |
| 128 | 14.19 | F 93% | 0.33 | 0.57 | 0.27 | 0.39 |
| 129 | 14.42 | F 98% | 0.46 | 0.21 | 0.05 | 0.24 |
| 130 | 14.62 | F 97% | 0.15 | 0.34 | 0.11 | 0.20 |
| 131 | 14.64 | F 95% | 0.27 | 0.33 | 0.07 | 0.22 |
| 132 | 14.82 | F 94% | 0.22 | 0.26 | 0.15 | 0.21 |
| 133 | 14.94 | F 92% | 0.01 | 0.16 | 0.19 | 0.12 |
| 134 | 15.22 | F 90% | 0.10 | 0.08 | 0.11 | 0.10 |
| 135 | 15.65 | F 93% | 0.18 | 0.18 | 0.24 | 0.20 |
| 136 | 15.82 | F 91% | −0.04 | 0.26 | 0.24 | 0.15 |
| 137 | 15.96 | F 93% | 0.45 | 0.27 | 0.41 | 0.37 |
| 138 | 16.23 | F 92% | 0.18 | 0.15 | 0.22 | 0.18 |
| 139 | 16.35 | F 91% | 0.09 | 0.10 | 0.18 | 0.12 |
| 140 | 16.41 | F 89% | 0.25 | 0.35 | 0.16 | 0.25 |
| 141 | 16.79 | F 88% | 0.03 | 0.48 | 0.35 | 0.29 |
| 142 | 16.99 | F 88% | 0.22 | 0.25 | 0.20 | 0.22 |
| 143 | 17.18 | F 84% | 0.10 | 0.28 | 0.17 | 0.18 |
| 144 | 17.29 | F 88% | 0.21 | 0.06 | 0.07 | 0.12 |
| 145 | 17.80 | F 91% | 0.28 | 0.15 | 0.27 | 0.23 |
| 146 | 18.16 | F 92% | 0.06 | 0.27 | 0.17 | 0.17 |
| 147 | 18.33 | F 86% | 0.12 | 0.17 | 0.13 | 0.14 |
| 148 | 18.48 | F 85% | 0.02 | 0.16 | 0.01 | 0.06 |
| 149 | 18.60 | F 83% | 0.24 | 0.04 | 0.11 | 0.13 |
| 150 | 18.89 | F 81% | 0.22 | 0.26 | −0.02 | 0.16 |
| 151 | 19.06 | F 89% | 0.25 | 0.07 | 0.21 | 0.17 |
| 152 | 19.24 | F 90% | 0.25 | 0.12 | 0.15 | 0.17 |
| 153 | 19.31 | F 91% | 0.22 | 0.41 | −0.03 | 0.20 |
| 154 | 19.41 | F 88% | 0.20 | 0.15 | 0.13 | 0.16 |
| 155 | 19.61 | F 88% | 0.07 | 0.15 | −0.02 | 0.07 |
| 156 | 19.69 | F 85% | 0.22 | 0.28 | 0.09 | 0.20 |
| 157 | 20.32 | F 80% | −0.05 | 0.09 | −0.06 | −0.01 |
| 158 | 21.26 | F 80% | 0.08 | 0.14 | 0.04 | 0.09 |
| 159 | 21.47 | F 96% | −0.02 | 0.00 | −0.08 | −0.03 |
| 160 | 21.56 | F 81% | 0.22 | 0.07 | 0.08 | 0.12 |
| 161 | 21.66 | F 82% | −0.01 | 0.03 | 0.06 | 0.03 |
| 162 | 21.79 | F 80% | 0.05 | 0.02 | 0.05 | 0.04 |
| 163 | 21.87 | F 80% | 0.13 | 0.03 | −0.04 | 0.04 |
| 164 | 21.94 | F 80% | 0.05 | 0.08 | 0.19 | 0.11 |
| 165 | 22.36 | F 82% | 0.06 | 0.07 | 0.12 | 0.08 |
| 166 | 23.68 | F 76% | 0.05 | 0.10 | 0.05 | 0.07 |
| 167 | 23.72 | F 76% | 0.02 | 0.06 | 0.00 | 0.03 |
| 168 | 24.14 | F 73% | 0.01 | 0.06 | 0.04 | 0.03 |

Over the whole mesh, with the branches numbered by frequency at each wave vector:

| Branch | Range (THz) | Mean γ | Its standard deviation | Heat capacity at 300 K (k) | Mostly |
| --- | --- | --- | --- | --- | --- |
| 1 | 0.05i to 0.69 | 1.55 | 1.41 | 0.993 | F 39% |
| 2 | 0.19 to 0.79 | 1.65 | 0.92 | 0.999 | F 40% |
| 3 | 0.29 to 0.84 | 1.38 | 0.89 | 0.999 | F 38% |
| 4 | 0.50 to 0.91 | 1.18 | 0.68 | 0.999 | F 39% |
| 5 | 0.66 to 1.05 | 1.08 | 0.65 | 0.998 | F 38% |
| 6 | 0.78 to 1.11 | 1.13 | 0.49 | 0.998 | F 41% |
| 7 | 0.90 to 1.14 | 1.26 | 0.47 | 0.998 | F 42% |
| 8 | 0.93 to 1.20 | 1.13 | 0.49 | 0.997 | F 42% |
| 9 | 1.03 to 1.31 | 1.04 | 0.62 | 0.997 | F 41% |
| 10 | 1.09 to 1.33 | 1.36 | 0.49 | 0.997 | F 41% |
| 11 | 1.14 to 1.40 | 1.30 | 0.30 | 0.997 | F 44% |
| 12 | 1.22 to 1.47 | 1.37 | 0.31 | 0.996 | F 43% |
| 13 | 1.29 to 1.52 | 1.33 | 0.36 | 0.996 | F 44% |
| 14 | 1.39 to 1.61 | 1.38 | 0.38 | 0.995 | F 48% |
| 15 | 1.46 to 1.67 | 1.47 | 0.43 | 0.995 | F 50% |
| 16 | 1.52 to 1.71 | 1.47 | 0.34 | 0.994 | F 52% |
| 17 | 1.61 to 1.80 | 1.36 | 0.39 | 0.994 | F 54% |
| 18 | 1.67 to 1.85 | 1.34 | 0.37 | 0.993 | F 56% |
| 19 | 1.74 to 1.92 | 1.46 | 0.34 | 0.993 | F 56% |
| 20 | 1.79 to 1.98 | 1.57 | 0.35 | 0.992 | F 57% |
| 21 | 1.88 to 2.05 | 1.59 | 0.31 | 0.992 | F 55% |
| 22 | 1.98 to 2.13 | 1.44 | 0.32 | 0.991 | F 53% |
| 23 | 2.04 to 2.18 | 1.55 | 0.35 | 0.991 | F 57% |
| 24 | 2.12 to 2.25 | 1.45 | 0.38 | 0.990 | F 57% |
| 25 | 2.17 to 2.29 | 1.47 | 0.30 | 0.989 | F 57% |
| 26 | 2.24 to 2.40 | 1.43 | 0.19 | 0.989 | F 59% |
| 27 | 2.33 to 2.46 | 1.46 | 0.24 | 0.988 | F 67% |
| 28 | 2.41 to 2.56 | 1.34 | 0.23 | 0.987 | F 68% |
| 29 | 2.47 to 2.61 | 1.30 | 0.20 | 0.986 | F 69% |
| 30 | 2.54 to 2.72 | 1.19 | 0.19 | 0.985 | F 66% |
| 31 | 2.64 to 2.75 | 1.23 | 0.27 | 0.985 | F 65% |
| 32 | 2.71 to 2.85 | 1.15 | 0.14 | 0.984 | F 67% |
| 33 | 2.77 to 2.89 | 1.10 | 0.24 | 0.983 | F 63% |
| 34 | 2.84 to 2.97 | 1.16 | 0.26 | 0.982 | F 64% |
| 35 | 2.93 to 3.03 | 0.90 | 0.17 | 0.981 | F 63% |
| 36 | 2.99 to 3.11 | 0.87 | 0.15 | 0.980 | F 63% |
| 37 | 3.04 to 3.15 | 0.83 | 0.15 | 0.980 | F 61% |
| 38 | 3.10 to 3.21 | 0.94 | 0.18 | 0.979 | F 63% |
| 39 | 3.15 to 3.26 | 0.99 | 0.17 | 0.978 | F 67% |
| 40 | 3.21 to 3.31 | 0.97 | 0.19 | 0.978 | F 70% |
| 41 | 3.33 to 3.46 | 0.82 | 0.11 | 0.976 | F 70% |
| 42 | 3.37 to 3.52 | 0.76 | 0.21 | 0.975 | F 71% |
| 43 | 3.47 to 3.66 | 0.69 | 0.18 | 0.973 | F 77% |
| 44 | 3.52 to 3.71 | 0.70 | 0.15 | 0.972 | F 76% |
| 45 | 3.62 to 3.77 | 0.64 | 0.15 | 0.971 | F 77% |
| 46 | 3.69 to 3.90 | 0.75 | 0.14 | 0.970 | F 77% |
| 47 | 3.78 to 3.95 | 0.69 | 0.18 | 0.969 | F 76% |
| 48 | 3.86 to 3.97 | 0.77 | 0.15 | 0.968 | F 78% |
| 49 | 3.94 to 4.03 | 0.65 | 0.10 | 0.967 | F 77% |
| 50 | 3.98 to 4.09 | 0.69 | 0.10 | 0.966 | F 75% |
| 51 | 4.05 to 4.15 | 0.71 | 0.15 | 0.965 | F 77% |
| 52 | 4.09 to 4.19 | 0.80 | 0.15 | 0.964 | F 74% |
| 53 | 4.16 to 4.26 | 0.77 | 0.18 | 0.963 | F 76% |
| 54 | 4.22 to 4.33 | 0.82 | 0.13 | 0.962 | F 79% |
| 55 | 4.29 to 4.38 | 0.76 | 0.12 | 0.961 | F 80% |
| 56 | 4.36 to 4.46 | 0.80 | 0.14 | 0.959 | F 79% |
| 57 | 4.44 to 4.59 | 0.67 | 0.11 | 0.958 | F 73% |
| 58 | 4.53 to 4.65 | 0.76 | 0.13 | 0.956 | F 76% |
| 59 | 4.61 to 4.78 | 0.69 | 0.16 | 0.955 | F 76% |
| 60 | 4.65 to 4.86 | 0.65 | 0.12 | 0.953 | F 77% |
| 61 | 4.78 to 4.95 | 0.64 | 0.12 | 0.951 | F 80% |
| 62 | 4.89 to 5.06 | 0.54 | 0.10 | 0.949 | F 80% |
| 63 | 5.01 to 5.18 | 0.46 | 0.10 | 0.947 | F 80% |
| 64 | 5.07 to 5.32 | 0.31 | 0.09 | 0.944 | F 81% |
| 65 | 5.25 to 5.40 | 0.51 | 0.08 | 0.942 | F 88% |
| 66 | 5.35 to 5.57 | 0.44 | 0.08 | 0.939 | F 89% |
| 67 | 5.49 to 5.64 | 0.67 | 0.07 | 0.937 | F 89% |
| 68 | 5.67 to 5.84 | 0.63 | 0.07 | 0.932 | F 90% |
| 69 | 5.84 to 5.97 | 0.66 | 0.09 | 0.929 | F 89% |
| 70 | 5.97 to 6.10 | 0.63 | 0.10 | 0.926 | F 90% |
| 71 | 6.07 to 6.20 | 0.47 | 0.07 | 0.923 | F 94% |
| 72 | 6.15 to 6.22 | 0.33 | 0.06 | 0.922 | F 95% |
| 73 | 6.21 to 6.30 | 0.41 | 0.05 | 0.920 | F 93% |
| 74 | 6.26 to 6.36 | 0.38 | 0.06 | 0.919 | F 96% |
| 75 | 6.38 to 6.44 | 0.49 | 0.04 | 0.917 | F 92% |
| 76 | 6.42 to 6.54 | 0.35 | 0.03 | 0.915 | F 88% |
| 77 | 6.49 to 6.58 | 0.36 | 0.05 | 0.914 | F 91% |
| 78 | 6.58 to 6.67 | 0.37 | 0.06 | 0.911 | F 93% |
| 79 | 6.69 to 6.86 | 0.45 | 0.07 | 0.908 | F 93% |
| 80 | 6.90 to 6.97 | 0.36 | 0.04 | 0.903 | F 91% |
| 81 | 6.98 to 7.05 | 0.31 | 0.07 | 0.901 | F 94% |
| 82 | 7.03 to 7.09 | 0.29 | 0.04 | 0.900 | F 96% |
| 83 | 7.09 to 7.18 | 0.39 | 0.07 | 0.898 | F 96% |
| 84 | 7.15 to 7.23 | 0.42 | 0.05 | 0.897 | F 95% |
| 85 | 7.24 to 7.36 | 0.41 | 0.08 | 0.894 | F 95% |
| 86 | 7.34 to 7.43 | 0.34 | 0.03 | 0.891 | F 94% |
| 87 | 7.44 to 7.58 | 0.32 | 0.07 | 0.888 | F 95% |
| 88 | 7.57 to 7.65 | 0.30 | 0.03 | 0.885 | F 94% |
| 89 | 7.66 to 7.68 | 0.16 | 0.04 | 0.883 | F 94% |
| 90 | 7.73 to 7.80 | 0.29 | 0.02 | 0.881 | F 95% |
| 91 | 7.83 to 7.99 | 0.17 | 0.04 | 0.877 | F 93% |
| 92 | 7.93 to 8.06 | 0.29 | 0.03 | 0.874 | F 93% |
| 93 | 8.02 to 8.12 | 0.24 | 0.05 | 0.872 | F 92% |
| 94 | 8.09 to 8.17 | 0.25 | 0.06 | 0.870 | F 91% |
| 95 | 8.13 to 8.21 | 0.31 | 0.05 | 0.869 | F 90% |
| 96 | 8.19 to 8.34 | 0.28 | 0.09 | 0.866 | F 83% |
| 97 | 8.28 to 8.49 | 0.41 | 0.14 | 0.864 | F 84% |
| 98 | 8.37 to 8.53 | 0.49 | 0.03 | 0.861 | F 89% |
| 99 | 8.55 to 8.63 | 0.36 | 0.04 | 0.857 | F 79% |
| 100 | 8.60 to 8.69 | 0.35 | 0.04 | 0.855 | F 82% |
| 101 | 8.70 to 8.76 | 0.31 | 0.03 | 0.852 | F 83% |
| 102 | 8.75 to 8.84 | 0.31 | 0.04 | 0.850 | F 82% |
| 103 | 8.82 to 8.93 | 0.30 | 0.09 | 0.847 | F 84% |
| 104 | 8.93 to 8.98 | 0.21 | 0.03 | 0.845 | F 83% |
| 105 | 9.00 to 9.13 | 0.23 | 0.06 | 0.842 | F 83% |
| 106 | 9.12 to 9.18 | 0.45 | 0.07 | 0.839 | F 90% |
| 107 | 9.22 to 9.36 | 0.33 | 0.07 | 0.835 | F 91% |
| 108 | 9.40 to 9.52 | 0.30 | 0.02 | 0.829 | F 88% |
| 109 | 9.60 to 9.67 | 0.09 | 0.02 | 0.824 | F 89% |
| 110 | 9.69 to 9.79 | 0.28 | 0.01 | 0.820 | F 85% |
| 111 | 9.81 to 9.84 | 0.35 | 0.02 | 0.817 | F 92% |
| 112 | 9.97 to 10.08 | 0.63 | 0.03 | 0.810 | F 87% |
| 113 | 10.14 to 10.22 | 0.78 | 0.01 | 0.806 | F 83% |
| 114 | 10.30 to 10.34 | 0.27 | 0.02 | 0.801 | F 77% |
| 115 | 10.49 to 10.57 | 0.28 | 0.05 | 0.793 | F 80% |
| 116 | 10.64 to 10.72 | 0.45 | 0.09 | 0.789 | F 87% |
| 117 | 10.70 to 10.80 | 0.16 | 0.09 | 0.786 | F 76% |
| 118 | 10.90 to 10.94 | 0.11 | 0.03 | 0.780 | F 78% |
| 119 | 11.00 to 11.13 | 0.41 | 0.22 | 0.774 | F 86% |
| 120 | 11.14 to 11.26 | 0.45 | 0.24 | 0.771 | F 86% |
| 121 | 11.36 to 11.49 | 0.22 | 0.07 | 0.763 | F 92% |
| 122 | 11.41 to 11.66 | 0.24 | 0.07 | 0.759 | F 92% |
| 123 | 12.01 to 12.32 | 0.27 | 0.06 | 0.734 | F 95% |
| 124 | 12.27 to 12.36 | 0.21 | 0.02 | 0.731 | F 94% |
| 125 | 12.43 to 13.27 | 0.31 | 0.07 | 0.715 | F 96% |
| 126 | 13.37 to 13.66 | 0.37 | 0.05 | 0.687 | F 97% |
| 127 | 13.72 to 13.92 | 0.29 | 0.01 | 0.676 | F 97% |
| 128 | 14.06 to 14.30 | 0.26 | 0.06 | 0.662 | F 94% |
| 129 | 14.33 to 14.46 | 0.23 | 0.02 | 0.654 | F 98% |
| 130 | 14.41 to 14.60 | 0.26 | 0.04 | 0.650 | F 97% |
| 131 | 14.62 to 14.79 | 0.19 | 0.03 | 0.643 | F 94% |
| 132 | 14.72 to 14.92 | 0.22 | 0.04 | 0.638 | F 93% |
| 133 | 14.93 to 15.09 | 0.17 | 0.05 | 0.632 | F 91% |
| 134 | 15.22 to 15.44 | 0.11 | 0.01 | 0.620 | F 90% |
| 135 | 15.55 to 15.70 | 0.18 | 0.01 | 0.609 | F 92% |
| 136 | 15.68 to 15.89 | 0.15 | 0.01 | 0.604 | F 93% |
| 137 | 15.93 to 15.99 | 0.36 | 0.03 | 0.596 | F 93% |
| 138 | 16.22 to 16.34 | 0.19 | 0.01 | 0.585 | F 94% |
| 139 | 16.37 to 16.63 | 0.19 | 0.07 | 0.576 | F 90% |
| 140 | 16.42 to 16.74 | 0.17 | 0.07 | 0.572 | F 89% |
| 141 | 16.68 to 16.90 | 0.21 | 0.07 | 0.567 | F 88% |
| 142 | 16.83 to 17.05 | 0.25 | 0.03 | 0.561 | F 85% |
| 143 | 17.01 to 17.22 | 0.19 | 0.02 | 0.555 | F 86% |
| 144 | 17.30 to 17.68 | 0.13 | 0.02 | 0.542 | F 89% |
| 145 | 17.75 to 17.85 | 0.24 | 0.02 | 0.529 | F 90% |
| 146 | 17.95 to 18.21 | 0.15 | 0.01 | 0.520 | F 91% |
| 147 | 18.11 to 18.34 | 0.14 | 0.02 | 0.515 | F 86% |
| 148 | 18.20 to 18.59 | 0.09 | 0.02 | 0.509 | F 85% |
| 149 | 18.31 to 18.70 | 0.12 | 0.01 | 0.503 | F 85% |
| 150 | 18.85 to 18.94 | 0.12 | 0.03 | 0.491 | F 84% |
| 151 | 19.03 to 19.12 | 0.20 | 0.02 | 0.486 | F 89% |
| 152 | 19.12 to 19.24 | 0.18 | 0.01 | 0.482 | F 90% |
| 153 | 19.27 to 19.31 | 0.16 | 0.01 | 0.478 | F 90% |
| 154 | 19.40 to 19.53 | 0.17 | 0.01 | 0.471 | F 93% |
| 155 | 19.57 to 19.68 | 0.17 | 0.04 | 0.466 | F 86% |
| 156 | 19.67 to 19.90 | 0.11 | 0.05 | 0.460 | F 78% |
| 157 | 20.16 to 20.51 | 0.03 | 0.03 | 0.444 | F 78% |
| 158 | 21.28 to 21.47 | 0.03 | 0.03 | 0.408 | F 89% |
| 159 | 21.46 to 21.60 | 0.02 | 0.02 | 0.405 | F 87% |
| 160 | 21.55 to 21.64 | 0.08 | 0.04 | 0.402 | F 80% |
| 161 | 21.64 to 21.76 | 0.06 | 0.04 | 0.399 | F 80% |
| 162 | 21.76 to 21.83 | 0.06 | 0.02 | 0.396 | F 81% |
| 163 | 21.82 to 21.94 | 0.05 | 0.03 | 0.393 | F 81% |
| 164 | 21.92 to 22.26 | 0.10 | 0.02 | 0.388 | F 80% |
| 165 | 22.23 to 22.40 | 0.10 | 0.01 | 0.380 | F 80% |
| 166 | 23.59 to 23.69 | 0.10 | 0.02 | 0.342 | F 78% |
| 167 | 23.73 to 23.81 | −0.03 | 0.03 | 0.338 | F 74% |
| 168 | 24.15 to 24.40 | 0.06 | 0.01 | 0.323 | F 72% |

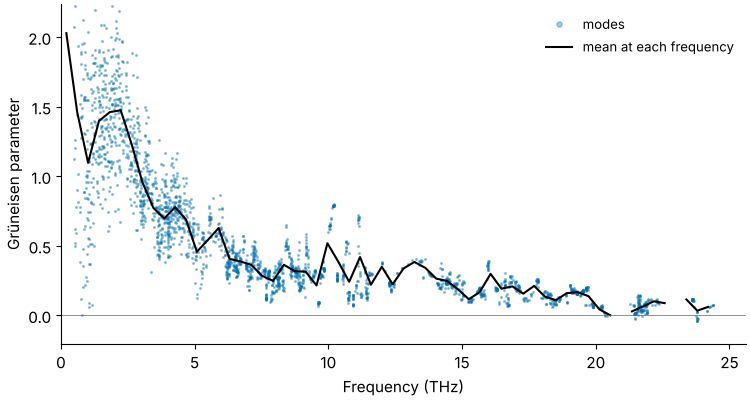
The volume Grüneisen parameters of 2,500 modes of S349 picked at random from the mesh, of which 14 lie outside the plot. A positive one softens as the crystal swells. Modes with a negative one hold 0.4% of the heat capacity at 300 K.

#### Expansion to first order

Warming at a fixed cell builds up a thermal pressure, positive in compression, whose slope with temperature is Σ c·γᵢ/V over the modes, where c is a mode's heat capacity. Letting the cell yield turns that into α = S·Σ c·γ/V. At 300 K, Cv = 2.4504 k per atom and V = 14.467 Å³ per atom, so Cv/V = 2.3385 MPa/K.

| Direction | γ, weighted by heat capacity | Thermal pressure's slope (MPa/K) | α (10⁻⁶/K) |
| --- | --- | --- | --- |
| xx | 0.618 | 1.445 | 34.92 |
| yy | 0.662 | 1.547 | 17.61 |
| zz | 0.674 | 1.576 | 38.50 |
| yz | −0.026 | −0.062 | −12.24 |
| xz | −0.026 | −0.060 | −20.75 |
| xy | −0.077 | −0.179 | −8.75 |

The first three add up to a volume coefficient of 91.0×10⁻⁶/K, and the shears are engineering strains. The tensor's principal values are 13.4, 30.3, 47.4×10⁻⁶/K. Zero-point motion alone swells the static cell by 1.10% in volume. The heat capacity at constant pressure adds T·V·α·C·α, which is 0.0446 k per atom at 300 K.

| T (K) | γ = αBV/Cv | α along a (10⁻⁶/K) | along b | along c | α volume | Volume over the static one (%) | Cp (J/(K mol of atoms)) |
| --- | --- | --- | --- | --- | --- | --- | --- |
| 30 | 1.279 | 13.09 | 3.56 | 13.33 | 28.58 | 1.135 | 3.210 |
| 40 | 1.206 | 16.70 | 5.46 | 17.55 | 38.31 | 1.169 | 4.569 |
| 50 | 1.133 | 19.49 | 7.23 | 20.86 | 46.09 | 1.211 | 5.853 |
| 75 | 0.987 | 24.27 | 10.67 | 26.71 | 59.76 | 1.345 | 8.730 |
| 100 | 0.889 | 27.30 | 12.97 | 30.62 | 68.60 | 1.506 | 11.140 |
| 125 | 0.822 | 29.38 | 14.54 | 33.40 | 74.73 | 1.686 | 13.144 |
| 150 | 0.774 | 30.88 | 15.68 | 35.44 | 79.18 | 1.878 | 14.825 |
| 200 | 0.708 | 32.88 | 17.21 | 38.10 | 85.10 | 2.290 | 17.455 |
| 250 | 0.668 | 34.11 | 18.17 | 39.67 | 88.70 | 2.725 | 19.358 |
| 300 | 0.641 | 34.91 | 18.81 | 40.65 | 91.03 | 3.175 | 20.745 |
| 350 | 0.623 | 35.46 | 19.25 | 41.30 | 92.61 | 3.635 | 21.771 |
| 400 | 0.611 | 35.84 | 19.56 | 41.74 | 93.72 | 4.101 | 22.546 |
| 450 | 0.602 | 36.12 | 19.79 | 42.06 | 94.52 | 4.571 | 23.145 |
| 500 | 0.595 | 36.33 | 19.96 | 42.29 | 95.12 | 5.045 | 23.620 |
| 600 | 0.586 | 36.61 | 20.20 | 42.61 | 95.93 | 6.001 | 24.325 |

Under 30 K the mesh is too coarse for the few modes that count. By 700 K the strain from warming has passed 1.7% in the mean or 3% in one direction, and a theory of first order gives no value.

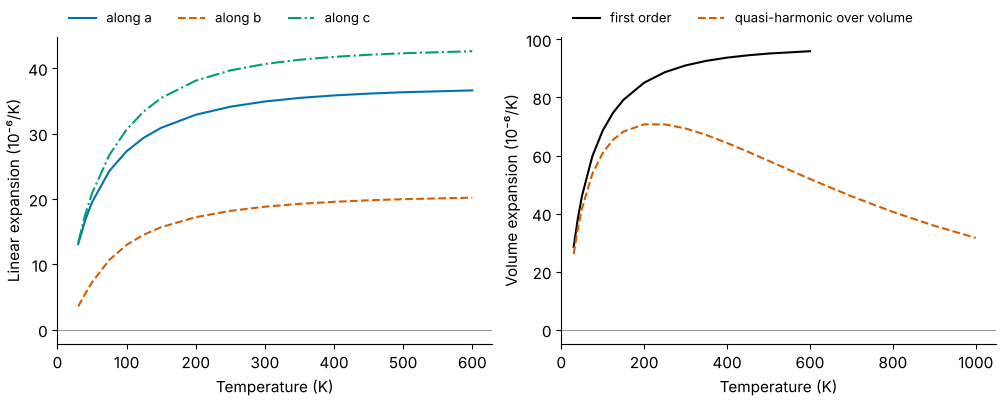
The coefficients of thermal expansion of S349, along the conventional cell's axes to first order (left) and of its volume (right). The first-order curves end before the strain from warming passes 1.7% in the mean or 3% in one direction. The quasi-harmonic curve ends where its least free energy leaves the volumes in the fit, or at 1,000 K.

#### The quasi-harmonic approximation over volume

At each of these volumes the cell's shape and the atoms were relaxed in the static potential, and the phonons were calculated again. Energies are in meV per atom, the static one being measured from the static minimum.

| Change (%) | Volume (Å³/atom) | Static energy | Static pressure (GPa) | Lowest mode (THz) | Mean (THz) | Phonons' free energy at 0 K | 300 K | 600 K | 900 K | In the fit |
| --- | --- | --- | --- | --- | --- | --- | --- | --- | --- | --- |
| −3.5 | 13.961 | 1.04 | 0.697 | 0.04i | 8.910 | 55.27 | 11.67 | −98.09 | −245.53 | yes |
| −2.0 | 14.178 | 0.32 | 0.370 | 0.05i | 8.863 | 54.98 | 10.90 | −99.53 | −247.66 | yes |
| −1.0 | 14.323 | 0.08 | 0.175 | 0.07i | 8.833 | 54.80 | 10.39 | −100.49 | −249.09 | yes |
| 0.0 | 14.467 | 0.00 | 0.001 | 0.07i | 8.806 | 54.63 | 9.89 | −101.43 | −250.49 | yes |
| 1.0 | 14.612 | 0.07 | −0.154 | 0.06i | 8.780 | 54.47 | 9.43 | −102.30 | −251.77 | yes |
| 2.0 | 14.757 | 0.27 | −0.289 | 0.07i | 8.758 | 54.33 | 9.01 | −103.11 | −252.97 | yes |
| 3.5 | 14.974 | 0.78 | −0.454 | 0.08i | 8.728 | 54.15 | 8.47 | −104.12 | −254.47 | yes |
| 5.0 | 15.191 | 1.48 | −0.574 | 0.09i | 8.705 | 54.00 | 8.03 | −104.96 | −255.71 | yes |
| 7.0 | 15.480 | 2.62 | −0.680 | 0.09i | 8.685 | 53.88 | 7.70 | −105.57 | −256.62 | yes |
| 9.5 | 15.842 | 4.29 | −0.809 | 0.09i | 8.661 | 53.73 | 7.35 | −106.23 | −257.59 | yes |

Modes that are imaginary or under 0.1 THz are left out of the sums, and take their entropy with them. So the fit uses the longest run of volumes round the static one in which a real lowest mode keeps a third of its frequency, the share that is left out changes by under 0.05%, the cell relaxed, and the results lie on smooth curves.

The static energy is fitted by a third-order Birch–Murnaghan curve, which gives the calculated pressures within 0.04 GPa, and the phonons' free energy by a parabola, which misses it at 300 K by at most 0.056 meV per atom. Their sum F is least at the equilibrium volume. There B = V·∂²F/∂V², α = (∂s/∂V)/B with s the entropy, and Cp = Cv + T·V·B·α².

| T (K) | Volume (Å³/atom) | B (GPa) | α volume (10⁻⁶/K) | The same to first order | Cp (J/(K mol of atoms)) |
| --- | --- | --- | --- | --- | --- |
| 0 | 14.6186 | 15.8 | 0.0 | 0.0 | 0.000 |
| 50 | 14.6332 | 15.7 | 41.8 | 46.1 | 5.904 |
| 75 | 14.6511 | 15.7 | 53.7 | 59.8 | 8.773 |
| 100 | 14.6722 | 15.7 | 60.9 | 68.6 | 11.174 |
| 125 | 14.6953 | 15.6 | 65.4 | 74.7 | 13.166 |
| 150 | 14.7202 | 15.6 | 68.2 | 79.2 | 14.832 |
| 200 | 14.7714 | 15.6 | 70.7 | 85.1 | 17.425 |
| 250 | 14.8241 | 15.6 | 70.7 | 88.7 | 19.282 |
| 300 | 14.8758 | 15.7 | 69.3 | 91.0 | 20.615 |
| 350 | 14.9266 | 15.8 | 67.1 | 92.6 | 21.581 |
| 400 | 14.9760 | 16.0 | 64.3 | 93.7 | 22.290 |
| 450 | 15.0230 | 16.2 | 61.3 | 94.5 | 22.820 |
| 500 | 15.0681 | 16.4 | 58.2 | 95.1 | 23.222 |
| 600 | 15.1513 | 17.0 | 51.9 | 95.9 | 23.772 |
| 700 | 15.2256 | 17.8 | 46.0 | none | 24.115 |
| 800 | 15.2914 | 18.7 | 40.6 | none | 24.338 |
| 900 | 15.3497 | 19.6 | 35.8 | none | 24.489 |
| 1000 | 15.4015 | 20.7 | 31.6 | none | 24.593 |

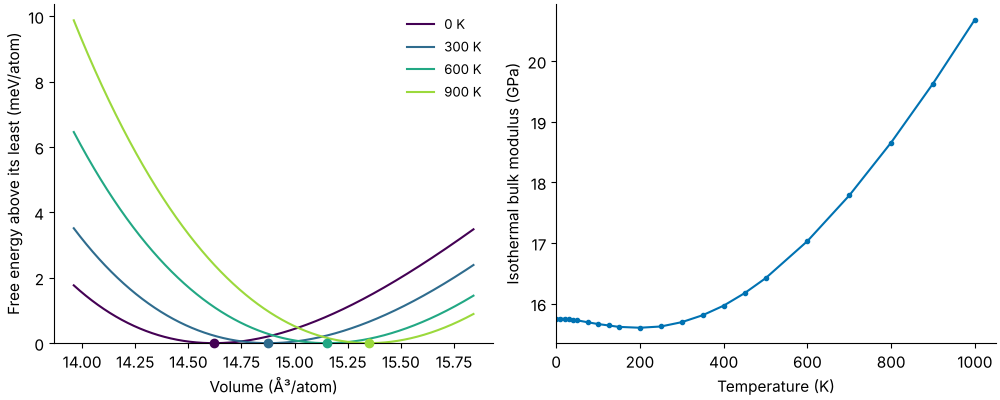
The fitted quasi-harmonic free energy of S349 against volume, each curve measured from its own lowest value, with a dot on each minimum that lies inside the range (left). The bulk modulus is the curvature at the minimum (right).

#### Error bars

The first-order calculation was repeated with a supercell of 1176 atoms, a mesh of 8×4×2 and strains of ±1.0%. Its lowest mode is 0.25i THz. At 300 K the two runs give the following.

| Run | α along a (10⁻⁶/K) | along b | along c | α volume | γ = αBV/Cv | Static B (GPa) | Cp (J/(K mol of atoms)) | Entropy (J/(K mol of atoms)) |
| --- | --- | --- | --- | --- | --- | --- | --- | --- |
| Main | 34.91 | 18.81 | 40.65 | 91.03 | 0.64 | 16.47 | 20.75 | 27.41 |
| Repeated | 35.89 | 18.84 | 41.36 | 92.71 | 0.65 | 16.49 | 20.75 | 27.41 |

The fit over volume was repeated without an outer volume.

| Fit | B (GPa) | α volume (10⁻⁶/K) |
| --- | --- | --- |
| All volumes | 15.69 | 69.31 |
| Without the smallest | 16.03 | 68.87 |
| Without the largest | 15.68 | 69.63 |

| Value | Source | Arithmetic | Change |
| --- | --- | --- | --- |
| Volume expansion, first order (10⁻⁶/K) | supercell, mesh and strain | 92.71 − 91.03 | 1.68 |
| Volume expansion, first order (10⁻⁶/K) | the two theories | 69.31 − 91.03 | −21.72 |
| Volume expansion, quasi-harmonic over volume (10⁻⁶/K) | the two theories | 91.03 − 69.31 | 21.72 |
| Volume expansion, quasi-harmonic over volume (10⁻⁶/K) | the fit's range | 68.87 − 69.31 | −0.44 |
| Grüneisen parameter, αBV/Cv | supercell, mesh and strain | 0.65 − 0.64 | 0.01 |
| Grüneisen parameter, αBV/Cv | the two theories | −21.72 × 0.0070, which is BV/Cv in 10⁶ K | −0.15 |
| Cp (J/(K mol of atoms)) | supercell, mesh and strain | 20.75 − 20.75 | 0.00 |
| Cp (J/(K mol of atoms)) | the expansion's bar | 2 × 21.78/91.03 × 0.37, which is Cp − Cv | 0.18 |
| Vibrational entropy (J/(K mol of atoms)) | supercell, mesh and strain | 27.41 − 27.41 | 0.00 |
| Static bulk modulus (GPa) | supercell, mesh and strain | 16.49 − 16.47 | 0.02 |
| Bulk modulus, quasi-harmonic over volume (GPa) | the fit's range | 16.03 − 15.69 | 0.34 |

A value's bar is the root of the sum of the squares of its changes, and at least one in the last place that is printed.

### The polymorph's values

| At 300 K | Value | Error bar | The bar covers |
| --- | --- | --- | --- |
| Volume expansion, first order (10⁻⁶/K) | 91.0 | ±21.8 | supercell, mesh and strain; the two theories |
| Volume expansion, quasi-harmonic over volume (10⁻⁶/K) | 69.3 | ±21.7 | the two theories; the fit's range |
| Grüneisen parameter, αBV/Cv | 0.64 | ±0.15 | supercell, mesh and strain; the two theories |
| Cp (J/(K mol of atoms)) | 20.75 | ±0.18 | supercell, mesh and strain; the expansion's bar |
| Vibrational entropy (J/(K mol of atoms)) | 27.41 | ±0.01 | supercell, mesh and strain |
| Static bulk modulus (GPa) | 16.5 | ±0.1 | supercell, mesh and strain |
| Bulk modulus, quasi-harmonic over volume (GPa) | 15.7 | ±0.3 | the fit's range |
| Cp (J/(g K)) | 0.449 | ±0.004 | supercell, mesh and strain; the expansion's bar |
| Debye temperature of the hot limit, from the mean square frequency (K) | 675 | not calculated | nothing |

The linear expansion of S349 at 300 K, to first order and in 10⁻⁶/K, is:

| Run | Along a | Along b | Along c | Least principal value | Middle | Greatest |
| --- | --- | --- | --- | --- | --- | --- |
| Main | 34.9 | 18.8 | 40.7 | 13.4 | 30.3 | 47.4 |
| Repeated with other settings | 35.9 | 18.8 | 41.4 | 13.7 | 28.8 | 50.2 |

As a test, six supercells were drawn from the harmonic phonons' own distribution of displacements, with zero-point motion. This is the rms force that the harmonic constants miss in them, as a share of the whole, at the first of 100, 300 and 600 K where it passes 40%. The test's supercell is smaller than the phonons', and has harmonic constants of its own. A large share need not shift an element's mean frequency much.

| T (K) | All atoms of S349 | F | Ge | Ru | Hg | Pb |
| --- | --- | --- | --- | --- | --- | --- |
| 300 | 40% | 44% | 37% | 30% | 47% | 33% |
| 600 | 57% | 64% | 48% | 39% | 57% | 50% |

No bar covers anharmonicity beyond the quasi-harmonic level or the functional's error. With the force constants interpolated between the supercell's own wave vectors, S349 has imaginary modes down to 0.06i THz, which are left out of any sum that meets them. At q = (−1/17, 1/17, 2/17) in the conventional cell's reciprocal axes, interpolation gives 0.06i THz, and a supercell that holds that wave vector gives 0.18 THz. So that mode is an artefact of the interpolation. The potential has no spins, so magnetic order, its heat capacity and its coupling to the lattice are left out. In S349 57% of the rms force at 600 K isn't harmonic, so its values at that temperature and above are rough. For Hg in S349 47% of the rms force isn't harmonic at 300 K, so that element's motion is rough from there. No separate long-range electric term is added to the phonons, so the splitting of longitudinal from transverse optical modes is missing at Γ and rough near it. Values above room temperature assume that the phase survives.

The quasi-harmonic bulk modulus rises on warming here, which is suspect. The scan over volume keeps the shape of least static energy at each volume, and not that of least free energy. In another structure, where that was tested by freeing all six strains, it had left the expansion above 300 K too low. So the quasi-harmonic values are rough, most of all when hot.

## Thermal conductivity of the lattice of polymorph S349

The phonons here are calculated in the learned interatomic potential that was used for the structure search.

Phonons carry heat in two ways. Each mode travels as a particle until it is scattered, which gives κ = Σ c·v·v·τ/V from its heat capacity c, group velocity v and lifetime τ. Where branches lie closer together than their widths, heat also passes between them like a wave. That second part, the coherence, comes from the terms of the Green–Kubo formula that join two different branches at one wave vector, each weighted by a Lorentzian of their difference in frequency with the sum of their widths. It is negligible in simple crystals, but its share grows with temperature, and it can dominate in large or soft cells. Both need the modes' widths, and so the cubic part of the energy.

### Polymorph S349

The structure (56 atoms in the primitive cell) is at rest in the potential, and its harmonic constants come from a supercell of 2744 atoms.

#### How anharmonic it is

Six supercells were drawn at each temperature from the harmonic phonons' own distribution of displacements, with zero-point motion and without modes under 0.3 THz. The measure is the rms of the force that the harmonic constants miss, over the rms of the whole force. The test's supercell is smaller than the phonons', and has harmonic constants of its own. Perturbation theory is taken here to be rough where that passes 0.4.

| T (K) | All atoms | F | Ge | Ru | Hg | Pb |
| --- | --- | --- | --- | --- | --- | --- |
| 100 | 0.221 | 0.229 | 0.220 | 0.203 | 0.348 | 0.199 |
| 300 | 0.399 | 0.438 | 0.373 | 0.301 | 0.468 | 0.328 |
| 600 | 0.575 | 0.640 | 0.478 | 0.387 | 0.574 | 0.497 |

#### Third-order force constants

Each atom of the primitive cell was moved by ±0.03 Å along each axis, together with each atom within 5.10 Å of it, in a supercell of 224 atoms. That took 77,688 supercells. From the force F on a third atom, Φ = −[F(+,+) − F(+,−) − F(−,+) + F(−,−)]/(4h²), where h is the step. The constants were kept for the 39,404 ordered sets of three atoms, the first in the primitive cell, that all lie within that range of one another. They should not depend on the order of the three, and averaging over the orders changed them by 0.23%. They should also sum to zero over any one atom, since moving the whole crystal costs nothing. The cut-off breaks that rule slightly, and restoring it changed them by 0.75%.

#### Widths

A mode decays into two others, or merges with one, at a rate given by the golden rule, and its width is that rate over 2π. The sum runs over a mesh of 84 wave vectors, of which 43 are distinct, with tetrahedra for the conservation of energy. Natural isotopes add a width that doesn't depend on temperature. Widths here are full widths in THz, and a lifetime is τ = 1/(2π × width). These are the optical modes at Γ. The rule fails for a mode that is wider than its frequency, and overstates the isotopes' width in a flat branch. No separate long-range electric term is added to the phonons, so the splitting of longitudinal from transverse optical modes is missing at Γ and rough near it.

| Mode | THz | Width at 100 K | 300 K | 600 K | From isotopes | Lifetime at 300 K (ps) |
| --- | --- | --- | --- | --- | --- | --- |
| 4 | 0.55 | 0.0228 | 0.0718 | 0.1443 | 0.0000 | 2.22 |
| 5 | 0.76 | 0.0279 | 0.0890 | 0.1792 | 0.0000 | 1.79 |
| 6 | 0.77 | 0.0242 | 0.0776 | 0.1564 | 0.0000 | 2.05 |
| 7 | 0.89 | 0.0221 | 0.0710 | 0.1432 | 0.0001 | 2.24 |
| 8 | 0.93 | 0.0352 | 0.1118 | 0.2253 | 0.0001 | 1.42 |
| 9 | 1.07 | 0.0427 | 0.1360 | 0.2740 | 0.0001 | 1.17 |
| 10 | 1.10 | 0.0463 | 0.1494 | 0.3015 | 0.0001 | 1.07 |
| 11 | 1.15 | 0.0511 | 0.1644 | 0.3318 | 0.0001 | 0.967 |
| 12 | 1.23 | 0.0290 | 0.0953 | 0.1927 | 0.0000 | 1.67 |
| 13 | 1.38 | 0.0421 | 0.1357 | 0.2740 | 0.0001 | 1.17 |
| 14 | 1.42 | 0.0327 | 0.1079 | 0.2184 | 0.0000 | 1.48 |
| 15 | 1.48 | 0.0335 | 0.1116 | 0.2265 | 0.0001 | 1.42 |
| 16 | 1.54 | 0.0623 | 0.2014 | 0.4070 | 0.0001 | 0.790 |
| 17 | 1.60 | 0.0560 | 0.1840 | 0.3723 | 0.0001 | 0.865 |
| 18 | 1.75 | 0.0431 | 0.1412 | 0.2857 | 0.0001 | 1.13 |
| 19 | 1.80 | 0.0872 | 0.2778 | 0.5597 | 0.0001 | 0.573 |
| 20 | 1.84 | 0.0756 | 0.2376 | 0.4782 | 0.0005 | 0.669 |
| 21 | 1.90 | 0.0794 | 0.2506 | 0.5046 | 0.0001 | 0.635 |
| 22 | 2.01 | 0.0734 | 0.2366 | 0.4773 | 0.0003 | 0.672 |
| 23 | 2.05 | 0.1126 | 0.3568 | 0.7188 | 0.0001 | 0.446 |
| 24 | 2.12 | 0.0819 | 0.2620 | 0.5282 | 0.0001 | 0.607 |
| 25 | 2.20 | 0.0930 | 0.2979 | 0.6014 | 0.0002 | 0.534 |
| 26 | 2.25 | 0.0632 | 0.2038 | 0.4114 | 0.0001 | 0.781 |
| 27 | 2.32 | 0.0705 | 0.2320 | 0.4698 | 0.0001 | 0.686 |
| 28 | 2.41 | 0.0773 | 0.2501 | 0.5056 | 0.0002 | 0.636 |
| 29 | 2.48 | 0.0819 | 0.2799 | 0.5701 | 0.0001 | 0.568 |
| 30 | 2.56 | 0.0558 | 0.1823 | 0.3691 | 0.0001 | 0.873 |
| 31 | 2.65 | 0.0639 | 0.2070 | 0.4190 | 0.0001 | 0.768 |
| 32 | 2.74 | 0.0722 | 0.2374 | 0.4812 | 0.0001 | 0.670 |
| 33 | 2.82 | 0.0987 | 0.3155 | 0.6369 | 0.0003 | 0.504 |
| 34 | 2.91 | 0.0723 | 0.2386 | 0.4839 | 0.0002 | 0.667 |
| 35 | 2.95 | 0.0977 | 0.3149 | 0.6372 | 0.0001 | 0.505 |
| 36 | 3.06 | 0.0820 | 0.2679 | 0.5431 | 0.0001 | 0.594 |
| 37 | 3.08 | 0.0734 | 0.2370 | 0.4793 | 0.0003 | 0.671 |
| 38 | 3.12 | 0.0805 | 0.2584 | 0.5221 | 0.0001 | 0.616 |
| 39 | 3.18 | 0.1397 | 0.4308 | 0.8660 | 0.0007 | 0.369 |
| 40 | 3.22 | 0.0931 | 0.3051 | 0.6188 | 0.0001 | 0.521 |
| 41 | 3.45 | 0.1128 | 0.3650 | 0.7383 | 0.0001 | 0.436 |
| 42 | 3.47 | 0.0735 | 0.2437 | 0.4955 | 0.0001 | 0.653 |
| 43 | 3.56 | 0.0880 | 0.2928 | 0.5953 | 0.0002 | 0.543 |
| 44 | 3.70 | 0.1156 | 0.3653 | 0.7380 | 0.0001 | 0.436 |
| 45 | 3.73 | 0.0889 | 0.2925 | 0.5949 | 0.0001 | 0.544 |
| 46 | 3.89 | 0.0766 | 0.2498 | 0.5071 | 0.0002 | 0.637 |
| 47 | 3.94 | 0.0990 | 0.3122 | 0.6308 | 0.0001 | 0.510 |
| 48 | 3.96 | 0.0908 | 0.2930 | 0.5933 | 0.0001 | 0.543 |
| 49 | 4.02 | 0.0931 | 0.2982 | 0.6038 | 0.0003 | 0.533 |
| 50 | 4.07 | 0.1038 | 0.3388 | 0.6882 | 0.0002 | 0.469 |
| 51 | 4.11 | 0.0846 | 0.2775 | 0.5650 | 0.0002 | 0.573 |
| 52 | 4.14 | 0.1316 | 0.4101 | 0.8270 | 0.0006 | 0.388 |
| 53 | 4.23 | 0.1013 | 0.3293 | 0.6683 | 0.0003 | 0.483 |
| 54 | 4.24 | 0.1020 | 0.3218 | 0.6491 | 0.0001 | 0.494 |
| 55 | 4.34 | 0.0929 | 0.3072 | 0.6247 | 0.0003 | 0.518 |
| 56 | 4.45 | 0.1027 | 0.3499 | 0.7164 | 0.0000 | 0.455 |
| 57 | 4.55 | 0.1103 | 0.3642 | 0.7406 | 0.0001 | 0.437 |
| 58 | 4.56 | 0.0883 | 0.2839 | 0.5755 | 0.0001 | 0.560 |
| 59 | 4.61 | 0.1086 | 0.3426 | 0.6926 | 0.0002 | 0.464 |
| 60 | 4.64 | 0.1110 | 0.3595 | 0.7296 | 0.0000 | 0.443 |
| 61 | 4.84 | 0.1112 | 0.3447 | 0.6957 | 0.0001 | 0.461 |
| 62 | 4.94 | 0.0919 | 0.2962 | 0.6021 | 0.0003 | 0.537 |
| 63 | 5.11 | 0.1787 | 0.5482 | 1.1054 | 0.0002 | 0.290 |
| 64 | 5.27 | 0.1632 | 0.5121 | 1.0360 | 0.0005 | 0.310 |
| 65 | 5.31 | 0.1190 | 0.3658 | 0.7388 | 0.0002 | 0.435 |
| 66 | 5.45 | 0.0793 | 0.2522 | 0.5105 | 0.0001 | 0.631 |
| 67 | 5.56 | 0.1583 | 0.5086 | 1.0300 | 0.0001 | 0.313 |
| 68 | 5.66 | 0.1530 | 0.4526 | 0.9080 | 0.0000 | 0.352 |
| 69 | 5.95 | 0.1540 | 0.4768 | 0.9632 | 0.0001 | 0.334 |
| 70 | 5.98 | 0.1268 | 0.4018 | 0.8131 | 0.0000 | 0.396 |
| 71 | 6.12 | 0.1213 | 0.3692 | 0.7450 | 0.0001 | 0.431 |
| 72 | 6.14 | 0.0846 | 0.2757 | 0.5622 | 0.0000 | 0.577 |
| 73 | 6.23 | 0.1154 | 0.3464 | 0.6959 | 0.0000 | 0.459 |
| 74 | 6.27 | 0.0858 | 0.2580 | 0.5196 | 0.0001 | 0.617 |
| 75 | 6.39 | 0.0992 | 0.2958 | 0.5949 | 0.0001 | 0.538 |
| 76 | 6.43 | 0.0883 | 0.2772 | 0.5680 | 0.0005 | 0.573 |
| 77 | 6.51 | 0.0985 | 0.3058 | 0.6199 | 0.0000 | 0.520 |
| 78 | 6.58 | 0.0537 | 0.1677 | 0.3398 | 0.0000 | 0.949 |
| 79 | 6.71 | 0.1157 | 0.3489 | 0.7056 | 0.0000 | 0.456 |
| 80 | 6.92 | 0.1045 | 0.3239 | 0.6549 | 0.0030 | 0.487 |
| 81 | 7.00 | 0.0977 | 0.2941 | 0.5922 | 0.0001 | 0.541 |
| 82 | 7.06 | 0.0709 | 0.2110 | 0.4240 | 0.0000 | 0.754 |
| 83 | 7.11 | 0.1146 | 0.3413 | 0.6870 | 0.0001 | 0.466 |
| 84 | 7.19 | 0.1212 | 0.3652 | 0.7378 | 0.0001 | 0.436 |
| 85 | 7.32 | 0.1208 | 0.3584 | 0.7221 | 0.0000 | 0.444 |
| 86 | 7.36 | 0.1290 | 0.3921 | 0.7921 | 0.0000 | 0.406 |
| 87 | 7.46 | 0.1005 | 0.3007 | 0.6079 | 0.0003 | 0.529 |
| 88 | 7.62 | 0.0994 | 0.3105 | 0.6347 | 0.0002 | 0.512 |
| 89 | 7.67 | 0.0705 | 0.2048 | 0.4121 | 0.0024 | 0.768 |
| 90 | 7.73 | 0.0955 | 0.2926 | 0.5940 | 0.0000 | 0.544 |
| 91 | 7.99 | 0.1197 | 0.3422 | 0.6854 | 0.0001 | 0.465 |
| 92 | 8.04 | 0.1170 | 0.3455 | 0.6946 | 0.0004 | 0.460 |
| 93 | 8.06 | 0.0801 | 0.2336 | 0.4696 | 0.0003 | 0.680 |
| 94 | 8.12 | 0.0785 | 0.2245 | 0.4501 | 0.0041 | 0.696 |
| 95 | 8.17 | 0.0846 | 0.2424 | 0.4861 | 0.0021 | 0.651 |
| 96 | 8.33 | 0.0559 | 0.1710 | 0.3451 | 0.0228 | 0.821 |
| 97 | 8.48 | 0.0940 | 0.2936 | 0.5984 | 0.0022 | 0.538 |
| 98 | 8.51 | 0.0868 | 0.2579 | 0.5206 | 0.0011 | 0.615 |
| 99 | 8.61 | 0.0910 | 0.2743 | 0.5552 | 0.0079 | 0.564 |
| 100 | 8.64 | 0.0929 | 0.2683 | 0.5377 | 0.0019 | 0.589 |
| 101 | 8.71 | 0.0769 | 0.2391 | 0.4895 | 0.0037 | 0.655 |
| 102 | 8.75 | 0.0742 | 0.2178 | 0.4410 | 0.0182 | 0.674 |
| 103 | 8.81 | 0.1200 | 0.3600 | 0.7289 | 0.0055 | 0.435 |
| 104 | 8.96 | 0.1149 | 0.3494 | 0.7089 | 0.0159 | 0.436 |
| 105 | 9.05 | 0.0902 | 0.2605 | 0.5233 | 0.0058 | 0.598 |
| 106 | 9.17 | 0.1197 | 0.3320 | 0.6649 | 0.0014 | 0.477 |
| 107 | 9.34 | 0.1898 | 0.5098 | 1.0141 | 0.0014 | 0.311 |
| 108 | 9.52 | 0.1491 | 0.4111 | 0.8246 | 0.0001 | 0.387 |
| 109 | 9.60 | 0.0703 | 0.1936 | 0.3870 | 0.0141 | 0.766 |
| 110 | 9.69 | 0.1323 | 0.3618 | 0.7232 | 0.0000 | 0.440 |
| 111 | 9.81 | 0.1143 | 0.3225 | 0.6480 | 0.0002 | 0.493 |
| 112 | 9.98 | 0.1121 | 0.3691 | 0.7591 | 0.0004 | 0.431 |
| 113 | 10.18 | 0.1656 | 0.4430 | 0.8787 | 0.0256 | 0.340 |
| 114 | 10.30 | 0.0856 | 0.2335 | 0.4652 | 0.0080 | 0.659 |
| 115 | 10.50 | 0.1212 | 0.3230 | 0.6433 | 0.0035 | 0.488 |
| 116 | 10.66 | 0.1432 | 0.3687 | 0.7313 | 0.0024 | 0.429 |
| 117 | 10.69 | 0.1426 | 0.3705 | 0.7356 | 0.0059 | 0.423 |
| 118 | 10.91 | 0.0914 | 0.2668 | 0.5405 | 0.0099 | 0.575 |
| 119 | 11.00 | 0.0850 | 0.2351 | 0.4715 | 0.0000 | 0.677 |
| 120 | 11.14 | 0.2045 | 0.5243 | 1.0354 | 0.0025 | 0.302 |
| 121 | 11.41 | 0.1411 | 0.3573 | 0.7050 | 0.0017 | 0.443 |
| 122 | 11.67 | 0.2837 | 0.6622 | 1.2874 | 0.0000 | 0.240 |
| 123 | 11.99 | 0.2281 | 0.6163 | 1.2348 | 0.0000 | 0.258 |
| 124 | 12.29 | 0.1579 | 0.3639 | 0.7080 | 0.0088 | 0.427 |
| 125 | 12.43 | 0.1472 | 0.3503 | 0.6839 | 0.0000 | 0.454 |
| 126 | 13.45 | 0.2596 | 0.6688 | 1.3287 | 0.0001 | 0.238 |
| 127 | 13.71 | 0.1399 | 0.3771 | 0.7526 | 0.0000 | 0.422 |
| 128 | 14.19 | 0.1607 | 0.4226 | 0.8425 | 0.0000 | 0.377 |
| 129 | 14.42 | 0.0997 | 0.2524 | 0.5019 | 0.0005 | 0.630 |
| 130 | 14.62 | 0.1869 | 0.4798 | 0.9574 | 0.0000 | 0.332 |
| 131 | 14.64 | 0.2964 | 0.6615 | 1.2793 | 0.0001 | 0.241 |
| 132 | 14.82 | 0.1978 | 0.4607 | 0.8967 | 0.0001 | 0.345 |
| 133 | 14.94 | 0.1932 | 0.4784 | 0.9497 | 0.0000 | 0.333 |
| 134 | 15.22 | 0.2351 | 0.5158 | 0.9904 | 0.0000 | 0.309 |
| 135 | 15.65 | 0.1163 | 0.3164 | 0.6311 | 0.0029 | 0.499 |
| 136 | 15.82 | 0.1627 | 0.3803 | 0.7399 | 0.0013 | 0.417 |
| 137 | 15.96 | 0.1341 | 0.3183 | 0.6192 | 0.0054 | 0.492 |
| 138 | 16.23 | 0.1521 | 0.3282 | 0.6280 | 0.0005 | 0.484 |
| 139 | 16.35 | 0.0692 | 0.1742 | 0.3439 | 0.0000 | 0.913 |
| 140 | 16.41 | 0.0683 | 0.1712 | 0.3366 | 0.0008 | 0.925 |
| 141 | 16.79 | 0.1610 | 0.3857 | 0.7510 | 0.0062 | 0.406 |
| 142 | 16.99 | 0.1494 | 0.3569 | 0.6916 | 0.0057 | 0.439 |
| 143 | 17.18 | 0.1265 | 0.3022 | 0.5858 | 0.0076 | 0.514 |
| 144 | 17.29 | 0.1221 | 0.2887 | 0.5652 | 0.0000 | 0.551 |
| 145 | 17.80 | 0.1754 | 0.3680 | 0.6975 | 0.0031 | 0.429 |
| 146 | 18.16 | 0.2014 | 0.4088 | 0.7680 | 0.0036 | 0.386 |
| 147 | 18.33 | 0.1484 | 0.3188 | 0.6064 | 0.0062 | 0.490 |
| 148 | 18.48 | 0.1330 | 0.3114 | 0.6022 | 0.0053 | 0.503 |
| 149 | 18.60 | 0.1540 | 0.4000 | 0.7916 | 0.0117 | 0.387 |
| 150 | 18.89 | 0.1267 | 0.2896 | 0.5566 | 0.0642 | 0.450 |
| 151 | 19.06 | 0.0351 | 0.0722 | 0.1356 | 0.0007 | 2.19 |
| 152 | 19.24 | 0.0697 | 0.1485 | 0.2814 | 0.0002 | 1.07 |
| 153 | 19.31 | 0.1138 | 0.2669 | 0.5150 | 0.0052 | 0.585 |
| 154 | 19.41 | 0.1029 | 0.2358 | 0.4541 | 0.0010 | 0.672 |
| 155 | 19.61 | 0.1132 | 0.2863 | 0.5594 | 0.0106 | 0.536 |
| 156 | 19.69 | 0.1017 | 0.2090 | 0.3935 | 0.0248 | 0.681 |
| 157 | 20.32 | 0.1341 | 0.2995 | 0.5715 | 0.0308 | 0.482 |
| 158 | 21.26 | 0.0287 | 0.0709 | 0.1382 | 0.0103 | 1.96 |
| 159 | 21.47 | 0.0783 | 0.1289 | 0.2302 | 0.0034 | 1.20 |
| 160 | 21.56 | 0.0344 | 0.0675 | 0.1249 | 0.0306 | 1.62 |
| 161 | 21.66 | 0.0155 | 0.0313 | 0.0586 | 0.0133 | 3.56 |
| 162 | 21.79 | 0.0299 | 0.0550 | 0.1006 | 0.0684 | 1.29 |
| 163 | 21.87 | 0.0239 | 0.0482 | 0.0899 | 0.0575 | 1.51 |
| 164 | 21.94 | 0.0210 | 0.0419 | 0.0780 | 0.0000 | 3.80 |
| 165 | 22.36 | 0.0357 | 0.0668 | 0.1227 | 0.0273 | 1.69 |
| 166 | 23.68 | 0.0247 | 0.0491 | 0.0907 | 0.0232 | 2.20 |
| 167 | 23.72 | 0.0317 | 0.0621 | 0.1145 | 0.0000 | 2.56 |
| 168 | 24.14 | 0.0114 | 0.0234 | 0.0436 | 0.0000 | 6.80 |

Over the whole mesh at 300 K, with the branches numbered by frequency and the means weighted by heat capacity:

| Branch | Mean THz | Heat capacity (kJ/(m³ K)) | Mean speed (km/s) | Mean width (THz) | Particle conductivity (mW/(m K)) |
| --- | --- | --- | --- | --- | --- |
| 1 | 0.49 | 16.8 | 0.660 | 0.0633 | 13.6 |
| 2 | 0.60 | 16.8 | 0.679 | 0.0674 | 16.4 |
| 3 | 0.70 | 16.8 | 0.521 | 0.0747 | 6.8 |
| 4 | 0.79 | 17.0 | 0.464 | 0.0917 | 5.7 |
| 5 | 0.87 | 17.0 | 0.468 | 0.0937 | 3.0 |
| 6 | 0.95 | 17.0 | 0.394 | 0.1025 | 1.7 |
| 7 | 1.02 | 17.0 | 0.331 | 0.1112 | 1.3 |
| 8 | 1.09 | 17.0 | 0.322 | 0.1122 | 1.0 |
| 9 | 1.15 | 17.0 | 0.335 | 0.1150 | 1.1 |
| 10 | 1.21 | 17.0 | 0.307 | 0.1158 | 1.0 |
| 11 | 1.28 | 17.0 | 0.330 | 0.1294 | 1.0 |
| 12 | 1.35 | 17.0 | 0.306 | 0.1426 | 0.7 |
| 13 | 1.43 | 17.0 | 0.330 | 0.1487 | 0.8 |
| 14 | 1.50 | 17.0 | 0.340 | 0.1610 | 0.8 |
| 15 | 1.57 | 17.0 | 0.317 | 0.1769 | 0.6 |
| 16 | 1.62 | 16.9 | 0.272 | 0.1871 | 0.5 |
| 17 | 1.69 | 16.9 | 0.287 | 0.1993 | 0.5 |
| 18 | 1.77 | 16.9 | 0.268 | 0.2072 | 0.4 |
| 19 | 1.84 | 16.9 | 0.226 | 0.2113 | 0.3 |
| 20 | 1.89 | 16.9 | 0.237 | 0.2270 | 0.3 |
| 21 | 1.96 | 16.9 | 0.231 | 0.2291 | 0.3 |
| 22 | 2.04 | 16.9 | 0.230 | 0.2383 | 0.3 |
| 23 | 2.10 | 16.9 | 0.230 | 0.2690 | 0.2 |
| 24 | 2.17 | 16.9 | 0.243 | 0.2419 | 0.3 |
| 25 | 2.23 | 16.9 | 0.193 | 0.2283 | 0.2 |
| 26 | 2.32 | 16.8 | 0.203 | 0.2189 | 0.2 |
| 27 | 2.41 | 16.8 | 0.251 | 0.2456 | 0.3 |
| 28 | 2.48 | 16.8 | 0.197 | 0.2355 | 0.2 |
| 29 | 2.54 | 16.8 | 0.268 | 0.2429 | 0.3 |
| 30 | 2.63 | 16.8 | 0.299 | 0.2526 | 0.4 |
| 31 | 2.70 | 16.8 | 0.224 | 0.2419 | 0.2 |
| 32 | 2.77 | 16.8 | 0.232 | 0.2473 | 0.2 |
| 33 | 2.83 | 16.8 | 0.176 | 0.2533 | 0.1 |
| 34 | 2.90 | 16.7 | 0.253 | 0.2827 | 0.2 |
| 35 | 2.98 | 16.7 | 0.200 | 0.2705 | 0.2 |
| 36 | 3.04 | 16.7 | 0.207 | 0.2756 | 0.2 |
| 37 | 3.09 | 16.7 | 0.223 | 0.2827 | 0.2 |
| 38 | 3.15 | 16.7 | 0.233 | 0.2951 | 0.2 |
| 39 | 3.20 | 16.7 | 0.220 | 0.2925 | 0.2 |
| 40 | 3.27 | 16.7 | 0.229 | 0.3027 | 0.2 |
| 41 | 3.39 | 16.6 | 0.217 | 0.3135 | 0.2 |
| 42 | 3.45 | 16.6 | 0.213 | 0.3062 | 0.2 |
| 43 | 3.57 | 16.6 | 0.278 | 0.3235 | 0.3 |
| 44 | 3.64 | 16.6 | 0.250 | 0.3048 | 0.2 |
| 45 | 3.70 | 16.6 | 0.266 | 0.2967 | 0.3 |
| 46 | 3.78 | 16.5 | 0.336 | 0.3202 | 0.4 |
| 47 | 3.86 | 16.5 | 0.257 | 0.3083 | 0.2 |
| 48 | 3.92 | 16.5 | 0.193 | 0.3040 | 0.1 |
| 49 | 3.99 | 16.5 | 0.190 | 0.2927 | 0.1 |
| 50 | 4.03 | 16.5 | 0.164 | 0.3150 | 0.1 |
| 51 | 4.09 | 16.4 | 0.180 | 0.3034 | 0.1 |
| 52 | 4.14 | 16.4 | 0.234 | 0.3401 | 0.2 |
| 53 | 4.21 | 16.4 | 0.163 | 0.3309 | 0.1 |
| 54 | 4.28 | 16.4 | 0.187 | 0.3409 | 0.1 |
| 55 | 4.33 | 16.4 | 0.198 | 0.3376 | 0.1 |
| 56 | 4.42 | 16.4 | 0.198 | 0.3495 | 0.1 |
| 57 | 4.51 | 16.3 | 0.222 | 0.3364 | 0.2 |
| 58 | 4.60 | 16.3 | 0.233 | 0.3306 | 0.2 |
| 59 | 4.68 | 16.3 | 0.256 | 0.3519 | 0.2 |
| 60 | 4.76 | 16.2 | 0.284 | 0.3281 | 0.3 |
| 61 | 4.86 | 16.2 | 0.290 | 0.3429 | 0.2 |
| 62 | 4.95 | 16.2 | 0.221 | 0.3631 | 0.2 |
| 63 | 5.05 | 16.1 | 0.176 | 0.4934 | 0.1 |
| 64 | 5.19 | 16.1 | 0.256 | 0.4050 | 0.2 |
| 65 | 5.32 | 16.0 | 0.178 | 0.3672 | 0.1 |
| 66 | 5.44 | 16.0 | 0.240 | 0.3021 | 0.2 |
| 67 | 5.56 | 16.0 | 0.177 | 0.5085 | 0.1 |
| 68 | 5.75 | 15.9 | 0.226 | 0.4242 | 0.1 |
| 69 | 5.91 | 15.8 | 0.212 | 0.4466 | 0.1 |
| 70 | 6.01 | 15.8 | 0.181 | 0.4243 | 0.1 |
| 71 | 6.14 | 15.7 | 0.154 | 0.3196 | 0.1 |
| 72 | 6.20 | 15.7 | 0.086 | 0.2733 | 0.0 |
| 73 | 6.26 | 15.7 | 0.106 | 0.3162 | 0.0 |
| 74 | 6.32 | 15.7 | 0.136 | 0.2864 | 0.1 |
| 75 | 6.41 | 15.6 | 0.100 | 0.3108 | 0.0 |
| 76 | 6.48 | 15.6 | 0.138 | 0.2569 | 0.1 |
| 77 | 6.54 | 15.6 | 0.160 | 0.2502 | 0.1 |
| 78 | 6.62 | 15.5 | 0.134 | 0.2444 | 0.1 |
| 79 | 6.75 | 15.5 | 0.188 | 0.3534 | 0.1 |
| 80 | 6.94 | 15.4 | 0.100 | 0.3234 | 0.0 |
| 81 | 7.01 | 15.4 | 0.128 | 0.2976 | 0.1 |
| 82 | 7.07 | 15.3 | 0.095 | 0.2691 | 0.0 |
| 83 | 7.13 | 15.3 | 0.138 | 0.3015 | 0.1 |
| 84 | 7.20 | 15.3 | 0.130 | 0.3620 | 0.0 |
| 85 | 7.30 | 15.2 | 0.131 | 0.3573 | 0.1 |
| 86 | 7.39 | 15.2 | 0.150 | 0.3123 | 0.1 |
| 87 | 7.49 | 15.1 | 0.146 | 0.3727 | 0.1 |
| 88 | 7.62 | 15.1 | 0.125 | 0.3274 | 0.0 |
| 89 | 7.67 | 15.1 | 0.046 | 0.2172 | 0.0 |
| 90 | 7.76 | 15.0 | 0.087 | 0.2698 | 0.0 |
| 91 | 7.90 | 14.9 | 0.177 | 0.3500 | 0.1 |
| 92 | 8.00 | 14.9 | 0.138 | 0.2385 | 0.1 |
| 93 | 8.08 | 14.9 | 0.175 | 0.3148 | 0.1 |
| 94 | 8.13 | 14.8 | 0.109 | 0.2802 | 0.0 |
| 95 | 8.17 | 14.8 | 0.107 | 0.2999 | 0.0 |
| 96 | 8.28 | 14.8 | 0.157 | 0.2545 | 0.1 |
| 97 | 8.36 | 14.7 | 0.205 | 0.3064 | 0.1 |
| 98 | 8.45 | 14.7 | 0.231 | 0.2895 | 0.2 |
| 99 | 8.59 | 14.6 | 0.131 | 0.2807 | 0.1 |
| 100 | 8.63 | 14.6 | 0.098 | 0.2581 | 0.0 |
| 101 | 8.73 | 14.5 | 0.106 | 0.2582 | 0.0 |
| 102 | 8.80 | 14.5 | 0.124 | 0.2724 | 0.1 |
| 103 | 8.89 | 14.4 | 0.150 | 0.3562 | 0.1 |
| 104 | 8.95 | 14.4 | 0.068 | 0.3766 | 0.0 |
| 105 | 9.06 | 14.3 | 0.160 | 0.2845 | 0.1 |
| 106 | 9.15 | 14.3 | 0.103 | 0.4137 | 0.0 |
| 107 | 9.28 | 14.2 | 0.153 | 0.4638 | 0.0 |
| 108 | 9.46 | 14.1 | 0.137 | 0.4127 | 0.0 |
| 109 | 9.62 | 14.0 | 0.111 | 0.2498 | 0.0 |
| 110 | 9.74 | 14.0 | 0.100 | 0.3912 | 0.0 |
| 111 | 9.82 | 13.9 | 0.043 | 0.3405 | 0.0 |
| 112 | 10.04 | 13.8 | 0.104 | 0.3793 | 0.0 |
| 113 | 10.17 | 13.7 | 0.085 | 0.4840 | 0.0 |
| 114 | 10.32 | 13.6 | 0.057 | 0.3356 | 0.0 |
| 115 | 10.54 | 13.5 | 0.077 | 0.3934 | 0.0 |
| 116 | 10.67 | 13.4 | 0.099 | 0.4203 | 0.0 |
| 117 | 10.75 | 13.4 | 0.127 | 0.3439 | 0.0 |
| 118 | 10.92 | 13.3 | 0.066 | 0.3754 | 0.0 |
| 119 | 11.09 | 13.2 | 0.150 | 0.3909 | 0.1 |
| 120 | 11.18 | 13.1 | 0.138 | 0.3940 | 0.1 |
| 121 | 11.42 | 13.0 | 0.164 | 0.4833 | 0.1 |
| 122 | 11.52 | 12.9 | 0.256 | 0.5030 | 0.1 |
| 123 | 12.22 | 12.5 | 0.344 | 0.4155 | 0.4 |
| 124 | 12.32 | 12.5 | 0.079 | 0.3412 | 0.0 |
| 125 | 12.75 | 12.2 | 0.849 | 0.4353 | 1.4 |
| 126 | 13.52 | 11.7 | 0.571 | 0.5989 | 0.4 |
| 127 | 13.82 | 11.5 | 0.195 | 0.4001 | 0.1 |
| 128 | 14.19 | 11.3 | 0.299 | 0.6783 | 0.1 |
| 129 | 14.42 | 11.1 | 0.141 | 0.2702 | 0.1 |
| 130 | 14.51 | 11.1 | 0.346 | 0.3627 | 0.3 |
| 131 | 14.71 | 11.0 | 0.249 | 0.5169 | 0.1 |
| 132 | 14.83 | 10.9 | 0.398 | 0.3849 | 0.4 |
| 133 | 15.00 | 10.8 | 0.212 | 0.4597 | 0.1 |
| 134 | 15.31 | 10.6 | 0.351 | 0.4489 | 0.2 |
| 135 | 15.63 | 10.4 | 0.174 | 0.3963 | 0.0 |
| 136 | 15.77 | 10.3 | 0.236 | 0.3742 | 0.1 |
| 137 | 15.96 | 10.2 | 0.108 | 0.3206 | 0.0 |
| 138 | 16.27 | 10.0 | 0.126 | 0.2259 | 0.0 |
| 139 | 16.53 | 9.8 | 0.274 | 0.2654 | 0.3 |
| 140 | 16.64 | 9.7 | 0.357 | 0.2659 | 0.4 |
| 141 | 16.78 | 9.7 | 0.302 | 0.3205 | 0.2 |
| 142 | 16.94 | 9.6 | 0.256 | 0.3510 | 0.1 |
| 143 | 17.11 | 9.5 | 0.269 | 0.2937 | 0.2 |
| 144 | 17.47 | 9.2 | 0.428 | 0.3099 | 0.3 |
| 145 | 17.81 | 9.0 | 0.201 | 0.3523 | 0.1 |
| 146 | 18.07 | 8.9 | 0.318 | 0.3848 | 0.1 |
| 147 | 18.21 | 8.8 | 0.269 | 0.3475 | 0.1 |
| 148 | 18.38 | 8.7 | 0.403 | 0.2993 | 0.3 |
| 149 | 18.55 | 8.6 | 0.512 | 0.3649 | 0.4 |
| 150 | 18.90 | 8.4 | 0.132 | 0.3077 | 0.0 |
| 151 | 19.06 | 8.3 | 0.092 | 0.1283 | 0.0 |
| 152 | 19.16 | 8.2 | 0.148 | 0.1440 | 0.1 |
| 153 | 19.29 | 8.1 | 0.066 | 0.1605 | 0.0 |
| 154 | 19.49 | 8.0 | 0.107 | 0.2209 | 0.0 |
| 155 | 19.63 | 7.9 | 0.116 | 0.3323 | 0.0 |
| 156 | 19.81 | 7.8 | 0.271 | 0.4454 | 0.2 |
| 157 | 20.28 | 7.6 | 0.353 | 0.3681 | 0.2 |
| 158 | 21.42 | 6.9 | 0.271 | 0.1280 | 0.7 |
| 159 | 21.50 | 6.9 | 0.201 | 0.1305 | 0.3 |
| 160 | 21.60 | 6.9 | 0.153 | 0.1246 | 0.1 |
| 161 | 21.69 | 6.8 | 0.136 | 0.0927 | 0.1 |
| 162 | 21.80 | 6.7 | 0.149 | 0.1498 | 0.1 |
| 163 | 21.88 | 6.7 | 0.199 | 0.0725 | 0.3 |
| 164 | 22.06 | 6.6 | 0.446 | 0.0773 | 1.6 |
| 165 | 22.30 | 6.5 | 0.210 | 0.0821 | 0.2 |
| 166 | 23.63 | 5.8 | 0.094 | 0.2480 | 0.0 |
| 167 | 23.77 | 5.8 | 0.118 | 0.4993 | 0.0 |
| 168 | 24.28 | 5.5 | 0.272 | 1.0275 | 0.2 |

The heat capacity comes to 2.34 MJ/(m³ K), and the last column to 0.0803 W/(m K). The mean mode moves at 0.22 km/s and has a width of 0.30 THz, against a mean spacing between branches of 24.40/168 = 0.15 THz. Weighted by the particle conductivity, the median speed is 0.77 km/s, the median lifetime 2.3 ps and the median mean free path 1.6 nm.

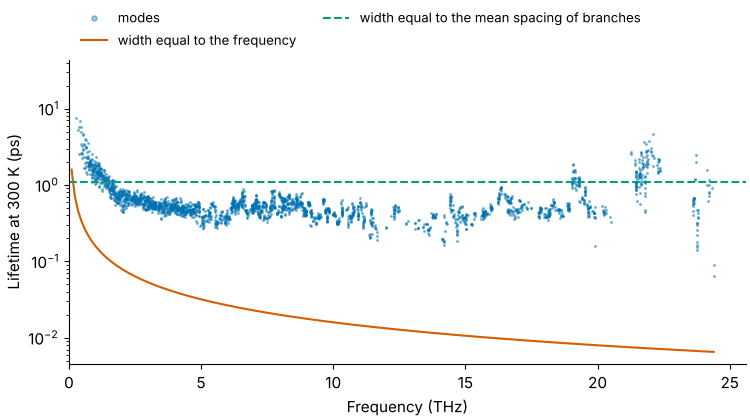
The lifetimes at 300 K of 2,500 modes of S349, picked at random from the mesh's distinct wave vectors. Modes below the dashed line overlap their neighbours, as do some above it where branches crowd. Below the solid line a mode would hardly oscillate, and none of those drawn lies there.

#### The conductivity

Conductivities are in W/(m K). x, y and z are the Cartesian axes in which the conventional cell's unit vectors are a = (1.000, 0.000, 0.000), b = (−0.112, 0.994, 0.000), c = (−0.033, −0.310, 0.950).

| T (K) | xx | yy | zz | yz | xz | xy | Mean as particles | Mean between branches | Mean in total | Width ÷ frequency, capped at 100%, mean by heat capacity |
| --- | --- | --- | --- | --- | --- | --- | --- | --- | --- | --- |
| 50 | 0.620 | 0.532 | 0.344 | −0.024 | 0.013 | −0.008 | 0.434 | 0.065 | 0.499 | 1.4% |
| 100 | 0.399 | 0.401 | 0.278 | −0.032 | −0.001 | −0.006 | 0.210 | 0.149 | 0.359 | 2.6% |
| 150 | 0.366 | 0.395 | 0.292 | −0.037 | −0.006 | −0.006 | 0.144 | 0.207 | 0.351 | 3.6% |
| 200 | 0.367 | 0.409 | 0.315 | −0.039 | −0.008 | −0.008 | 0.112 | 0.252 | 0.364 | 4.5% |
| 300 | 0.388 | 0.443 | 0.361 | −0.040 | −0.008 | −0.010 | 0.080 | 0.317 | 0.397 | 6.2% |
| 400 | 0.410 | 0.473 | 0.399 | −0.040 | −0.007 | −0.011 | 0.063 | 0.364 | 0.427 | 8.0% |
| 500 | 0.430 | 0.498 | 0.431 | −0.038 | −0.006 | −0.012 | 0.052 | 0.400 | 0.453 | 9.8% |
| 600 | 0.448 | 0.520 | 0.459 | −0.036 | −0.005 | −0.012 | 0.045 | 0.431 | 0.475 | 11.6% |
| 750 | 0.474 | 0.548 | 0.494 | −0.033 | −0.003 | −0.012 | 0.037 | 0.469 | 0.505 | 14.3% |
| 900 | 0.498 | 0.573 | 0.525 | −0.030 | −0.001 | −0.012 | 0.031 | 0.501 | 0.532 | 17.0% |

At 300 K the principal values are 0.342, 0.390 and 0.460, and the terms between branches give 80% of the mean. From 300 to 600 K the mean goes as T to the power 0.26, where particles with a classical heat capacity would give −1. The value at 50 K hangs on few modes, and is the least sure.

With the heat capacity C, the mean conductivity gives the diffusivity κ/C, which sets how fast a change of temperature spreads, and the effusivity √(κC), which sets how much heat a surface takes up.

| T (K) | κ (W/(m K)) | C (MJ/(m³ K)) | Diffusivity (mm²/s) | Effusivity (W √s/(m² K)) |
| --- | --- | --- | --- | --- |
| 100 | 0.359 | 1.27 | 0.283 | 680 |
| 300 | 0.397 | 2.34 | 0.170 | 960 |
| 600 | 0.475 | 2.70 | 0.176 | 1130 |

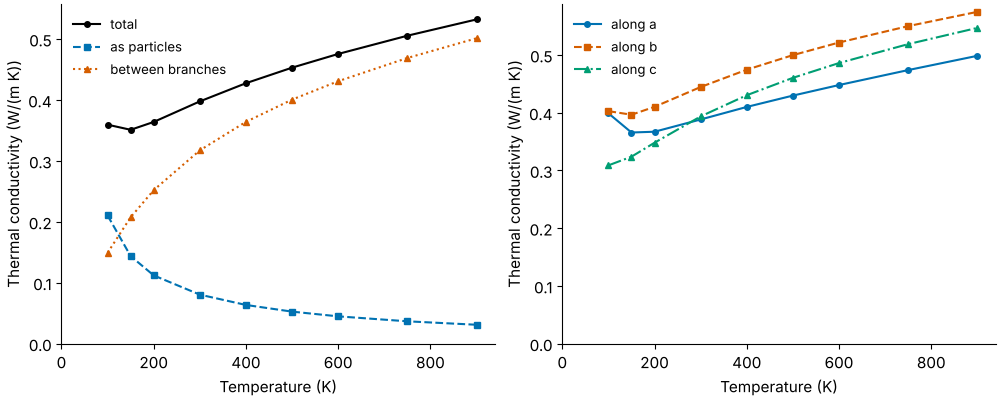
The lattice's thermal conductivity of S349, from the first run (on a mesh, with Lorentzian lines), as the mean over directions with its two parts (left), and in total along the conventional cell's axes (right).

#### Which phonons carry it

| Frequency (THz) | Particle conductivity at 300 K (mW/(m K)) |
| --- | --- |
| 0.00 to 1.22 | 51.2 |
| 1.22 to 2.44 | 7.9 |
| 2.44 to 3.66 | 3.6 |
| 3.66 to 4.88 | 3.0 |
| 4.88 to 6.10 | 1.2 |
| 6.10 to 7.32 | 0.9 |
| 7.32 to 8.54 | 1.0 |
| 8.54 to 9.76 | 0.5 |
| 9.76 to 10.98 | 0.2 |
| 10.98 to 12.20 | 0.7 |
| 12.20 to 13.42 | 1.6 |
| 13.42 to 14.64 | 0.8 |
| 14.64 to 15.86 | 0.9 |
| 15.86 to 17.08 | 1.1 |
| 17.08 to 18.30 | 0.8 |
| 18.30 to 19.52 | 0.9 |
| 19.52 to 20.74 | 0.4 |
| 20.74 to 21.96 | 1.7 |
| 21.96 to 23.18 | 1.8 |
| 23.18 to 24.40 | 0.2 |

| Mean free path up to (nm) | Share of the particle conductivity |
| --- | --- |
| 0.060 | 0.9% |
| 0.12 | 5.7% |
| 0.24 | 17.0% |
| 0.48 | 30.0% |
| 0.96 | 42.1% |
| 1.9 | 53.7% |
| 3.9 | 60.3% |
| 7.7 | 85.4% |
| 15 | 93.6% |

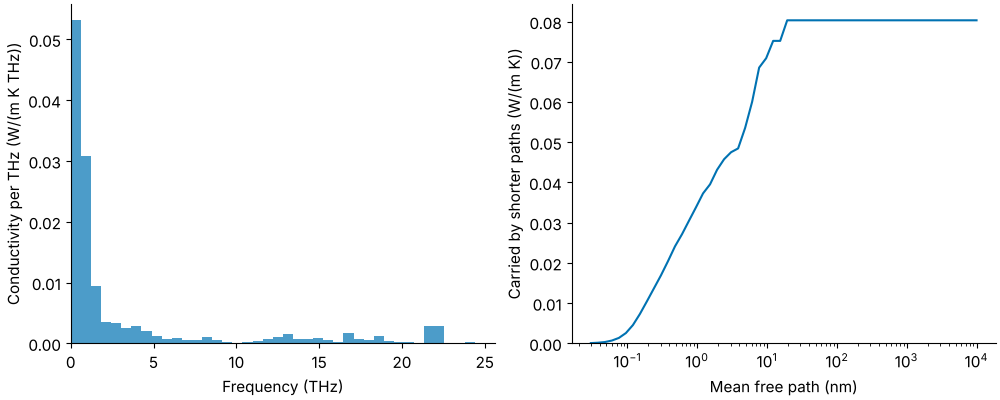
Which phonons of S349 carry the particle part of the conductivity at 300 K, by frequency (left) and accumulated over mean free path (right). Half of it comes from under 0.7 THz, and half from paths shorter than 1.6 nm.

Walls a distance L apart add a rate of about v/L to each mode. This is the mean conductivity with them, taking the terms between branches as unchanged, beside that of an isotopically pure crystal.

| T (K) | Large crystal | L = 10 nm | L = 30 nm | L = 100 nm | L = 1,000 nm | No isotopes |
| --- | --- | --- | --- | --- | --- | --- |
| 100 | 0.359 | 0.268 | 0.306 | 0.336 | 0.356 | 0.360 |
| 300 | 0.397 | 0.380 | 0.390 | 0.395 | 0.397 | 0.400 |
| 600 | 0.475 | 0.470 | 0.473 | 0.475 | 0.475 | 0.477 |

#### Convergence

At 300 K, as means over directions in W/(m K):

| Run | Wave vectors | Range of the constants (Å) | As particles | Between branches | Total |
| --- | --- | --- | --- | --- | --- |
| Main | 84 | 5.10 | 0.080 | 0.317 | 0.397 |
| Coarser mesh | 30 | 5.10 | 0.060 | 0.315 | 0.375 |
| Coarser mesh and shorter range | 30 | 4.18 | 0.057 | 0.319 | 0.375 |

The runs' differences give an error bar on the mean at 300 K. Where the finer mesh gives more, what a mesh misses is taken to go as its spacing.

| Source | Arithmetic | Change (W/(m K)) |
| --- | --- | --- |
| Mesh, carried on to an endless one | (0.397 − 0.375)/(∛(84/30) − 1) | 0.054 |
| Range of the constants | 0.375 − 0.375 | 0.000 |

The root of the sum of their squares is 0.054 W/(m K).

A finite mesh misses the longest sound waves, and relaxation times treat collisions that keep the crystal momentum as if they resisted the flow. Both tend to make the value too low, and leaving out four-phonon scattering and defects makes it too high.

### The polymorph's values

At 300 K the mean is 0.40 ± 0.05 W/(m K). That bar is the mean's alone, and covers the mesh and the range of the third-order constants, but those constants weren't tested against DFT for S349. It doesn't cover the harmonic supercell's size, four-phonon scattering, the shift of frequencies with temperature or defects, which may matter more.

At 300 K S349 conducts 0.388, 0.444 and 0.393 W/(m K) along its conventional axes a, b and c. Half of its particle part comes from mean free paths under 1.6 nm, and grains of 30 nm would bring the mean down to 0.390 W/(m K).

The formula for the coherence counts beating within one layer, chain or molecular unit as flow, even where no force joins that unit to the next. So it can overstate the conductivity across weak bonds, and with it the mean, which the bar doesn't cover. With the force constants interpolated between the supercell's own wave vectors, S349 has imaginary modes down to 0.06i THz, which are left out of any sum that meets them. At q = (−1/17, 1/17, 2/17) in the conventional cell's reciprocal axes, interpolation gives 0.06i THz, and a supercell that holds that wave vector gives 0.18 THz. So that mode is an artefact of the interpolation. The potential has no spins, so magnetic order, its heat capacity and its coupling to the lattice are left out. In S349 57% of the rms force at 600 K isn't harmonic, so its values at that temperature and above are rough. For Hg in S349 47% of the rms force isn't harmonic at 300 K, so that element's motion is rough from there. No separate long-range electric term is added to the phonons, so the splitting of longitudinal from transverse optical modes is missing at Γ and rough near it. The values are for a perfect crystal, and assume that the phase survives at each temperature.

The terms between branches here have Lorentzian lines, which overstate the pairs of modes that lie far apart in frequency. A rough test took the modes as damped oscillators instead, with 16 wave vectors, a small supercell and the widths found before. At 300 K it lowers the mean conductivity of S349 by 15%, or 18% in the worst direction. So the values with Lorentzians are probably too high by about that much, which their bars don't cover.

## Inelastic neutron scattering of polymorph S349

The phonons here are calculated in the learned interatomic potential that was used for the structure search.

A neutron that creates a phonon loses that phonon's energy, so the scattering at each momentum transfer Q maps the spectrum. For one mode of angular frequency ω and eigenvector e, the strength is |Σ b·exp(−Q·U·Q/2)·(Q·e)/√m|²·(n + 1)·ħ/(2ω). Σ runs over the primitive cell's N atoms, b is the natural element's coherent scattering length in pymatgen's table, U the atom's mean square displacement, m its mass and n the mode's occupation. The dynamical matrix is taken at Q with the atoms' positions in its phases, so e already holds the phase factor through which the atoms interfere. S(Q, E) is the sum of the strengths in an energy bin, averaged over the directions of Q, and divided by N and by the bin's width. Modes under 0.1 THz are left out.

### Polymorph S349

The phonons are the learned potential's, from a supercell of 2744 atoms. In each of 40 shells of Q, 0.25 1/Å thick, 100 vectors were drawn at random. The table gives S(Q, E) in thousandths of fm² per meV and atom, averaged over ranges of Q in 1/Å. Empty rows are skipped. Below the optical modes the scattering comes from few of the vectors, and is the least sure. Warming fills the low modes, but its thermal factor also weakens every one-phonon line, so the warm spectrum can lie under the cold one at high energies.

| Energy (meV) | 20 K, Q 0 to 2 | 20 K, Q 2 to 4 | 20 K, Q 4 to 6 | 20 K, Q 6 to 8 | 20 K, Q 8 to 10 | 300 K, Q 2 to 10 |
| --- | --- | --- | --- | --- | --- | --- |
| 0.0 to 2.6 | 6.2 | 65.9 | 155.5 | 275.6 | 405.8 | 712.0 |
| 2.6 to 5.2 | 11.3 | 106.4 | 273.9 | 456.4 | 649.2 | 699.6 |
| 5.2 to 7.9 | 6.5 | 71.2 | 175.2 | 282.4 | 395.7 | 289.6 |
| 7.9 to 10.5 | 4.7 | 52.8 | 130.7 | 215.7 | 290.2 | 178.5 |
| 10.5 to 13.1 | 3.9 | 43.7 | 111.4 | 181.1 | 250.4 | 126.7 |
| 13.1 to 15.7 | 2.9 | 32.6 | 80.4 | 137.9 | 183.0 | 79.5 |
| 15.7 to 18.4 | 3.5 | 35.9 | 87.7 | 145.2 | 197.0 | 72.1 |
| 18.4 to 21.0 | 2.3 | 21.6 | 51.9 | 88.4 | 119.3 | 43.6 |
| 21.0 to 23.6 | 1.4 | 12.8 | 31.3 | 51.8 | 71.5 | 23.4 |
| 23.6 to 26.2 | 2.1 | 18.1 | 43.4 | 74.6 | 100.6 | 30.0 |
| 26.2 to 28.9 | 2.0 | 14.9 | 37.0 | 61.6 | 83.6 | 22.9 |
| 28.9 to 31.5 | 2.6 | 16.2 | 40.8 | 70.0 | 90.5 | 24.8 |
| 31.5 to 34.1 | 3.4 | 15.4 | 38.0 | 67.0 | 93.5 | 21.6 |
| 34.1 to 36.7 | 2.3 | 11.8 | 28.1 | 50.8 | 69.6 | 13.8 |
| 36.7 to 39.4 | 1.7 | 9.6 | 23.8 | 41.3 | 57.1 | 14.0 |
| 39.4 to 42.0 | 1.5 | 6.5 | 16.8 | 28.9 | 39.3 | 9.4 |
| 42.0 to 44.6 | 1.2 | 6.6 | 16.9 | 31.3 | 42.8 | 10.1 |
| 44.6 to 47.2 | 0.9 | 4.9 | 12.2 | 22.6 | 30.0 | 6.6 |
| 47.2 to 49.9 | 0.5 | 2.0 | 5.6 | 9.8 | 13.7 | 3.2 |
| 49.9 to 52.5 | 0.6 | 2.9 | 7.9 | 14.1 | 19.4 | 4.9 |
| 52.5 to 55.1 | 0.1 | 0.7 | 1.7 | 2.9 | 4.0 | 1.1 |
| 55.1 to 57.7 | 0.2 | 2.4 | 6.2 | 10.3 | 15.0 | 3.6 |
| 57.7 to 60.4 | 0.3 | 3.7 | 8.7 | 14.8 | 21.9 | 5.2 |
| 60.4 to 63.0 | 0.5 | 3.2 | 8.8 | 14.9 | 20.6 | 4.6 |
| 63.0 to 65.6 | 0.5 | 3.1 | 8.2 | 12.9 | 19.1 | 4.6 |
| 65.6 to 68.2 | 0.4 | 2.4 | 6.5 | 11.3 | 16.7 | 4.0 |
| 68.2 to 70.8 | 0.8 | 4.1 | 10.5 | 17.4 | 26.3 | 6.3 |
| 70.8 to 73.5 | 0.3 | 1.4 | 3.2 | 5.7 | 8.3 | 1.8 |
| 73.5 to 76.1 | 0.8 | 3.2 | 8.1 | 13.8 | 21.4 | 4.8 |
| 76.1 to 78.7 | 0.5 | 1.8 | 4.8 | 8.3 | 13.5 | 2.7 |
| 78.7 to 81.3 | 1.0 | 3.9 | 10.1 | 18.0 | 27.0 | 5.6 |
| 81.3 to 84.0 | 0.3 | 1.4 | 3.3 | 5.6 | 7.9 | 1.6 |
| 84.0 to 86.6 | 0.0 | 0.3 | 0.6 | 1.1 | 1.7 | 0.3 |
| 86.6 to 89.2 | 0.3 | 1.5 | 3.6 | 6.2 | 8.4 | 1.3 |
| 89.2 to 91.8 | 0.6 | 3.4 | 8.3 | 13.8 | 20.6 | 3.4 |
| 91.8 to 94.5 | 0.1 | 0.7 | 1.7 | 2.8 | 3.9 | 0.6 |
| 97.1 to 99.7 | 0.2 | 1.4 | 2.8 | 5.6 | 6.9 | 1.0 |
| 99.7 to 102.3 | 0.1 | 0.7 | 1.4 | 2.8 | 3.1 | 0.4 |

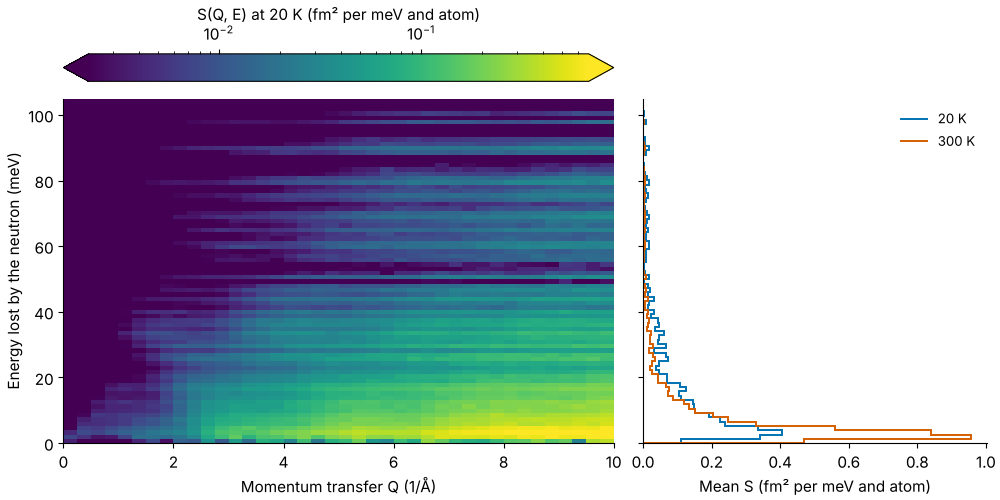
The coherent one-phonon scattering by a powder of S349 at 20 K (left, on a logarithmic scale), and its mean over Q from 2 to 10 1/Å at two temperatures (right). The speckle comes from sampling 100 vectors in each shell of Q.

These are the peaks of the mean spectrum at 20 K. A peak is a bin, 1.31 meV wide, that stands over three combined standard errors above the dip between it and any higher one. The search starts after the first bin that lies wholly above 0.1 THz, and at most the ten highest are listed.

| Energy (meV) | THz | S (fm² per meV and atom) | Standard error of S over ten batches of directions |
| --- | --- | --- | --- |
| 3.3 | 0.79 | 0.4064 | ±0.0057 |
| 16.4 | 3.97 | 0.1254 | ±0.0011 |
| 25.6 | 6.19 | 0.0722 | ±0.0007 |
| 29.5 | 7.14 | 0.0658 | ±0.0009 |
| 33.5 | 8.09 | 0.0599 | ±0.0005 |
| 36.1 | 8.72 | 0.0465 | ±0.0003 |
| 40.0 | 9.68 | 0.0326 | ±0.0002 |
| 44.0 | 10.63 | 0.0308 | ±0.0005 |
| 46.6 | 11.26 | 0.0202 | ±0.0005 |
| 79.4 | 19.19 | 0.0176 | ±0.0003 |

### Limits

As a test, six supercells were drawn from the harmonic phonons' own distribution of displacements, with zero-point motion. This is the rms force that the harmonic constants miss in them, as a share of the whole, at the first of 100, 300 and 600 K where it passes 40%. The test's supercell is smaller than the phonons', and has harmonic constants of its own. A large share need not shift an element's mean frequency much.

| T (K) | All atoms of S349 | F | Ge | Ru | Hg | Pb |
| --- | --- | --- | --- | --- | --- | --- |
| 300 | 40% | 44% | 37% | 30% | 47% | 33% |
| 600 | 57% | 64% | 48% | 39% | 57% | 50% |

The bars cover the sampling alone. Incoherent scattering, absorption, scattering by several phonons and the modes' widths are left out, as is which Q and E an instrument can reach. With the force constants interpolated between the supercell's own wave vectors, S349 has imaginary modes down to 0.06i THz, which are left out of any sum that meets them. At q = (−1/17, 1/17, 2/17) in the conventional cell's reciprocal axes, interpolation gives 0.06i THz, and a supercell that holds that wave vector gives 0.18 THz. So that mode is an artefact of the interpolation. In S349 57% of the rms force at 600 K isn't harmonic, so its values at that temperature and above are rough. For Hg in S349 47% of the rms force isn't harmonic at 300 K, so that element's motion is rough from there. No separate long-range electric term is added to the phonons, so the splitting of longitudinal from transverse optical modes is missing at Γ and rough near it. Neutrons are strongly absorbed by natural Hg, and that absorption is left out. The potential has no spins, and magnetic scattering is left out.

## Powder patterns and thermal motion of polymorph S349

DFT here is VASP in r²SCAN+rVV10.

The phonons here are calculated in the learned interatomic potential that was used for the structure search.

A powder pattern is how a laboratory would recognise the phase. The lines' places follow from the cell by Bragg's law, λ = 2d sin θ, and their strengths from the structure factor F = Σ f·exp(−2π² g·U·g)·exp(2πi g·r), summed over the atoms. Here g is the reciprocal vector of length 1/d, r an atom's place, U its tensor of mean square displacements, and f its scattering strength. For X-rays f starts at the atomic number and falls with sin θ/λ, and for neutrons it's a fixed length, which doesn't grow with the atomic number. Both come from standard tables for neutral, natural atoms. The wavelength is set to λ = 1.5406 Å (copper Kα₁) throughout.

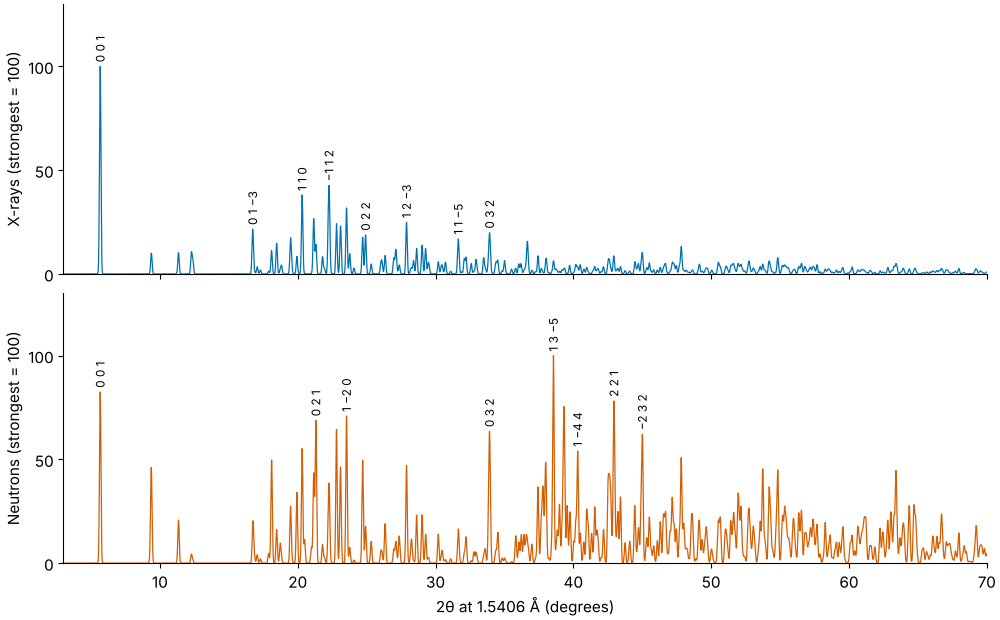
The calculated powder pattern of S349, for X-rays (top) and neutrons (bottom). Lines are given a full width of 0.12°, and some strong peaks are labelled, in the conventional cell of S349, by the reflection that adds the most at their top.

### Polymorph S349

DFT's static cell, in P1, has a = 5.273, b = 9.909 and c = 16.175 Å, with α = 107.7°, β = 91.7° and γ = 96.5°. The thermal strain comes from the learned potential's phonons in twelve strained cells. To first order it is the elastic compliance times Σ E·γ/V, where E is a mode's energy with its zero-point part, γ its Grüneisen tensor and V the volume. At 300 K that gives 1.20%, 0.69% and 1.39% along a, b and c. The cell then has a = 5.336, b = 9.978 and c = 16.399 Å, with α = 107.7°, β = 92.0° and γ = 96.7°, which is 3.2% larger in volume. The fractional coordinates are left as DFT's.

#### Thermal motion

An atom of mass m has U = Σ E·e·e*/(m·ω²), averaged over the mesh's wave vectors and summed over the branches, where E is a mode's energy with its zero-point part and e the atom's part of its eigenvector. These come from the learned potential's harmonic phonons, on a mesh of 12×6×4. A finite mesh misses a little of the longest waves' motion. At 300 K the distinct sites have the following, in Å², with B = 8π²U for the mean.

| Element and Wyckoff letter | x | y | z | Least U | Middle | Greatest | Mean U | B |
| --- | --- | --- | --- | --- | --- | --- | --- | --- |
| F a | 0.3949 | 0.5016 | 0.1486 | 0.0136 | 0.0311 | 0.0369 | 0.0272 | 2.15 |
| F a | 0.6093 | 0.2263 | 0.7744 | 0.0211 | 0.0408 | 0.0560 | 0.0393 | 3.10 |
| F a | 0.8405 | 0.4946 | 0.0845 | 0.0145 | 0.0246 | 0.0320 | 0.0237 | 1.87 |
| F a | 0.9811 | 0.2850 | 0.5323 | 0.0168 | 0.0409 | 0.1039 | 0.0539 | 4.25 |
| F a | 0.1907 | 0.6054 | 0.8317 | 0.0163 | 0.0373 | 0.0574 | 0.0370 | 2.92 |
| F a | 0.5832 | 0.4440 | 0.5219 | 0.0189 | 0.0522 | 0.0792 | 0.0501 | 3.95 |
| F a | 0.8201 | 0.9519 | 0.7471 | 0.0186 | 0.0305 | 0.0548 | 0.0346 | 2.73 |
| F a | 0.1396 | 0.2754 | 0.7573 | 0.0175 | 0.0292 | 0.1080 | 0.0515 | 4.07 |
| F a | 0.9672 | 0.0651 | 0.2510 | 0.0190 | 0.0252 | 0.0425 | 0.0289 | 2.28 |
| F a | 0.4322 | 0.4143 | 0.2857 | 0.0167 | 0.0228 | 0.0300 | 0.0232 | 1.83 |
| F a | 0.5054 | 0.3840 | 0.9446 | 0.0138 | 0.0309 | 0.0429 | 0.0292 | 2.31 |
| F a | 0.2457 | 0.8002 | 0.4858 | 0.0263 | 0.0391 | 0.0662 | 0.0439 | 3.46 |
| F a | 0.7236 | 0.8075 | 0.1912 | 0.0133 | 0.0273 | 0.0446 | 0.0284 | 2.24 |
| F a | 0.6924 | 0.9388 | 0.4477 | 0.0216 | 0.0280 | 0.0492 | 0.0329 | 2.60 |
| F a | 0.5462 | 0.6738 | 0.0065 | 0.0135 | 0.0214 | 0.0264 | 0.0204 | 1.61 |
| F a | 0.0911 | 0.8764 | 0.3417 | 0.0199 | 0.0278 | 0.0440 | 0.0306 | 2.41 |
| F a | 0.0068 | 0.3859 | 0.9311 | 0.0134 | 0.0211 | 0.0345 | 0.0230 | 1.82 |
| F a | 0.9028 | 0.1139 | 0.6216 | 0.0403 | 0.0646 | 0.0897 | 0.0649 | 5.12 |
| F a | 0.7204 | 0.6009 | 0.4213 | 0.0187 | 0.0409 | 0.0445 | 0.0347 | 2.74 |
| F a | 0.7796 | 0.9669 | 0.0937 | 0.0145 | 0.0212 | 0.0374 | 0.0244 | 1.92 |
| F a | 0.9140 | 0.4302 | 0.6868 | 0.0261 | 0.0565 | 0.0962 | 0.0596 | 4.70 |
| F a | 0.2123 | 0.1178 | 0.8808 | 0.0191 | 0.0297 | 0.0304 | 0.0264 | 2.08 |
| F a | 0.5751 | 0.1659 | 0.2099 | 0.0120 | 0.0229 | 0.0433 | 0.0261 | 2.06 |
| F a | 0.4410 | 0.7368 | 0.3280 | 0.0186 | 0.0263 | 0.0558 | 0.0336 | 2.65 |
| F a | 0.3418 | 0.9162 | 0.1525 | 0.0173 | 0.0277 | 0.0311 | 0.0254 | 2.00 |
| F a | 0.2307 | 0.5223 | 0.4347 | 0.0172 | 0.0410 | 0.0623 | 0.0402 | 3.17 |
| F a | 0.7350 | 0.1250 | 0.9350 | 0.0203 | 0.0233 | 0.0381 | 0.0272 | 2.15 |
| F a | 0.3641 | 0.8744 | 0.7987 | 0.0194 | 0.0289 | 0.0599 | 0.0361 | 2.85 |
| F a | 0.3820 | 0.3046 | 0.6323 | 0.0244 | 0.0513 | 0.1268 | 0.0675 | 5.33 |
| F a | 0.3897 | 0.9595 | 0.6572 | 0.0205 | 0.0426 | 0.1004 | 0.0545 | 4.30 |
| F a | 0.9018 | 0.5227 | 0.2494 | 0.0151 | 0.0208 | 0.0369 | 0.0243 | 1.92 |
| F a | 0.5482 | 0.0062 | 0.3078 | 0.0150 | 0.0205 | 0.0314 | 0.0223 | 1.76 |
| F a | 0.8535 | 0.8557 | 0.9094 | 0.0156 | 0.0253 | 0.0339 | 0.0249 | 1.97 |
| F a | 0.6451 | 0.6874 | 0.7408 | 0.0193 | 0.0241 | 0.0458 | 0.0297 | 2.35 |
| F a | 0.4309 | 0.2177 | 0.0642 | 0.0148 | 0.0240 | 0.0375 | 0.0254 | 2.01 |
| F a | 0.7951 | 0.3276 | 0.3728 | 0.0202 | 0.0297 | 0.0363 | 0.0287 | 2.27 |
| F a | 0.9599 | 0.2606 | 0.1252 | 0.0143 | 0.0205 | 0.0410 | 0.0253 | 2.00 |
| F a | 0.3138 | 0.2535 | 0.3853 | 0.0172 | 0.0334 | 0.0587 | 0.0364 | 2.88 |
| F a | 0.3551 | 0.9135 | 0.9763 | 0.0148 | 0.0263 | 0.0326 | 0.0246 | 1.94 |
| F a | 0.2405 | 0.6879 | 0.6401 | 0.0256 | 0.0534 | 0.0916 | 0.0569 | 4.49 |
| F a | 0.3016 | 0.0599 | 0.4691 | 0.0189 | 0.0317 | 0.0782 | 0.0429 | 3.39 |
| F a | 0.0461 | 0.6743 | 0.0103 | 0.0140 | 0.0266 | 0.0287 | 0.0231 | 1.82 |
| F a | 0.6983 | 0.7624 | 0.5922 | 0.0206 | 0.0494 | 0.0920 | 0.0540 | 4.26 |
| F a | 0.7134 | 0.5588 | 0.8620 | 0.0157 | 0.0167 | 0.0269 | 0.0198 | 1.56 |
| Ge a | 0.6588 | 0.9858 | 0.1981 | 0.0114 | 0.0141 | 0.0191 | 0.0149 | 1.17 |
| Ge a | 0.0603 | 0.2835 | 0.6415 | 0.0170 | 0.0392 | 0.0413 | 0.0325 | 2.57 |
| Ge a | 0.3646 | 0.8832 | 0.4149 | 0.0170 | 0.0199 | 0.0392 | 0.0254 | 2.00 |
| Ru a | 0.5160 | 0.4337 | 0.4094 | 0.0155 | 0.0167 | 0.0282 | 0.0201 | 1.59 |
| Ru a | 0.7720 | 0.5283 | 0.9720 | 0.0119 | 0.0132 | 0.0158 | 0.0136 | 1.08 |
| Ru a | 0.5181 | 0.8168 | 0.6877 | 0.0152 | 0.0232 | 0.0535 | 0.0306 | 2.42 |
| Hg a | 0.0619 | 0.0667 | 0.0146 | 0.0142 | 0.0150 | 0.0225 | 0.0172 | 1.36 |
| Hg a | 0.9312 | 0.1196 | 0.4017 | 0.0186 | 0.0204 | 0.0256 | 0.0216 | 1.70 |
| Pb a | 0.1537 | 0.6978 | 0.1929 | 0.0136 | 0.0196 | 0.0247 | 0.0193 | 1.52 |
| Pb a | 0.9020 | 0.1768 | 0.8323 | 0.0156 | 0.0183 | 0.0255 | 0.0198 | 1.56 |
| Pb a | 0.6434 | 0.3630 | 0.1677 | 0.0105 | 0.0137 | 0.0157 | 0.0133 | 1.05 |
| Pb a | 0.4928 | 0.7464 | 0.8850 | 0.0131 | 0.0151 | 0.0227 | 0.0169 | 1.34 |

| T (K) | Mean U of F | Mean U of Ge | Mean U of Ru | Mean U of Hg | Mean U of Pb |
| --- | --- | --- | --- | --- | --- |
| 0 | 0.0053 | 0.0022 | 0.0018 | 0.0015 | 0.0014 |
| 100 | 0.0131 | 0.0085 | 0.0074 | 0.0066 | 0.0059 |
| 200 | 0.0238 | 0.0163 | 0.0144 | 0.0130 | 0.0116 |
| 300 | 0.0349 | 0.0243 | 0.0215 | 0.0194 | 0.0173 |
| 400 | 0.0462 | 0.0322 | 0.0285 | 0.0258 | 0.0231 |
| 600 | 0.0688 | 0.0482 | 0.0427 | 0.0387 | 0.0346 |
| 900 | 0.1030 | 0.0723 | 0.0640 | 0.0580 | 0.0518 |

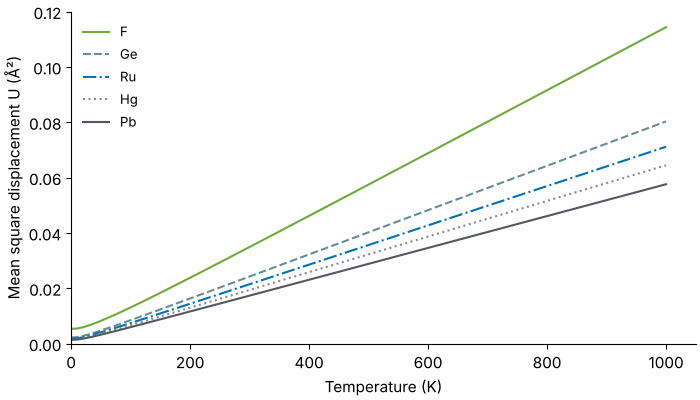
The harmonic mean square displacement along one direction in S349, averaged over directions and over each element's atoms. What remains at 0 K is zero-point motion.

#### The strongest X-ray line, worked through

For 0 0 1, d = 15.5791 Å, so 2θ = 5.67° and sin θ/λ = 0.0321 per Å. Each element's sum is over its atoms in the calculated cell of 56, and holds their phases and thermal factors.

| Element | f (electrons) | Sum, real part | Imaginary part |
| --- | --- | --- | --- |
| F | 8.92 | 0.454 | 0.338 |
| Ge | 31.68 | −1.168 | 0.679 |
| Ru | 43.60 | −0.239 | −0.559 |
| Hg | 79.51 | 0.180 | 0.669 |
| Pb | 81.45 | 2.087 | 0.275 |

Adding f times each sum gives |F| = 160.0 electrons. The line's strength is |F|² times the number of equivalent reflections, 2, times the Lorentz and polarisation factor (1 + cos²2θ)/(sin²θ·cos θ) = 815.1. Neutrons have the same form without the factor 1 + cos²2θ.

#### Lines

From 2θ = 3.1° to 70°, 595 distinct reflections reach 1% of the strongest for X-rays or for neutrons. These are the 150 strongest. Reflections that overlap are listed apart.

| h k l | d (Å) | 2θ (°) | Equivalents | X-ray F (electrons) | X-ray strength (strongest = 100) | Neutron F (fm) | Neutron strength (strongest = 100) |
| --- | --- | --- | --- | --- | --- | --- | --- |
| 0 0 1 | 15.5791 | 5.67 | 2 | 160.0 | 100.0 | 19.7 | 100.0 |
| 0 1 0 | 9.4200 | 9.38 | 2 | 84.0 | 10.0 | 22.7 | 48.5 |
| 0 0 2 | 7.7895 | 11.35 | 2 | 102.9 | 10.2 | 19.7 | 25.1 |
| 0 1 −3 | 5.2958 | 16.73 | 2 | 203.9 | 18.3 | 17.5 | 9.2 |
| 1 0 0 | 5.2848 | 16.76 | 2 | 95.7 | 4.0 | 23.5 | 16.6 |
| 1 −1 0 | 4.8970 | 18.10 | 2 | 162.6 | 9.9 | 34.1 | 29.8 |
| 1 0 1 | 4.8943 | 18.11 | 2 | 62.0 | 1.4 | 34.6 | 30.7 |
| 1 −1 1 | 4.7996 | 18.47 | 2 | 203.2 | 14.8 | 28.2 | 19.6 |
| 0 2 −2 | 4.7334 | 18.73 | 2 | 74.9 | 2.0 | 21.7 | 11.4 |
| −1 1 1 | 4.5534 | 19.48 | 2 | 227.5 | 16.6 | 38.3 | 32.6 |
| 1 1 −1 | 4.4493 | 19.94 | 2 | 166.4 | 8.5 | 44.1 | 41.4 |
| 1 1 0 | 4.3666 | 20.32 | 2 | 359.5 | 38.0 | 57.1 | 66.8 |
| 1 −1 2 | 4.3290 | 20.50 | 2 | 23.2 | 0.2 | 26.0 | 13.7 |
| 1 1 −2 | 4.1951 | 21.16 | 2 | 267.7 | 19.4 | 51.2 | 49.6 |
| 0 2 1 | 4.1645 | 21.32 | 2 | 229.6 | 14.0 | 66.6 | 82.9 |
| 1 1 1 | 3.9962 | 22.23 | 2 | 306.1 | 22.9 | 40.2 | 27.8 |
| −1 1 2 | 3.9840 | 22.30 | 2 | 352.9 | 30.2 | 42.4 | 30.8 |
| 0 0 4 | 3.8948 | 22.81 | 2 | 323.3 | 24.2 | 69.0 | 78.0 |
| 1 −2 1 | 3.8457 | 23.11 | 2 | 315.0 | 22.3 | 54.8 | 48.0 |
| 1 −2 0 | 3.7760 | 23.54 | 2 | 383.0 | 31.8 | 74.7 | 86.0 |
| 0 2 −4 | 3.6003 | 24.71 | 2 | 300.5 | 17.7 | 65.4 | 60.2 |
| 0 2 2 | 3.5695 | 24.92 | 2 | 290.6 | 16.2 | 37.7 | 19.7 |
| 1 1 2 | 3.5129 | 25.33 | 2 | 151.3 | 4.3 | 28.8 | 11.1 |
| 1 2 −2 | 3.3798 | 26.35 | 2 | 214.3 | 7.9 | 39.4 | 19.3 |
| 1 2 −3 | 3.1967 | 27.89 | 2 | 312.1 | 14.8 | 55.7 | 34.5 |
| 1 −1 4 | 3.1947 | 27.91 | 2 | 263.3 | 10.5 | 45.7 | 23.3 |
| 0 3 −3 | 3.1556 | 28.26 | 2 | 127.7 | 2.4 | 34.7 | 13.1 |
| 0 0 5 | 3.1158 | 28.63 | 2 | 293.0 | 12.3 | 51.4 | 28.0 |
| 0 2 −5 | 3.0748 | 29.02 | 2 | 275.6 | 10.6 | 46.3 | 22.2 |
| 1 1 3 | 3.0473 | 29.28 | 2 | 243.6 | 8.1 | 39.3 | 15.7 |
| 1 −3 1 | 2.9571 | 30.20 | 2 | 214.7 | 5.9 | 41.8 | 16.7 |
| 1 1 −5 | 2.8263 | 31.63 | 2 | 311.9 | 11.3 | 35.2 | 10.9 |
| 1 −3 3 | 2.8220 | 31.68 | 2 | 258.0 | 7.7 | 36.3 | 11.5 |
| 1 0 −5 | 2.7767 | 32.21 | 2 | 265.6 | 7.8 | 42.2 | 15.2 |
| 1 3 −1 | 2.6449 | 33.86 | 2 | 93.8 | 0.9 | 46.2 | 16.5 |
| 1 2 −5 | 2.6425 | 33.90 | 2 | 93.1 | 0.9 | 43.9 | 14.9 |
| 0 3 2 | 2.6417 | 33.91 | 2 | 263.2 | 6.9 | 53.1 | 21.8 |
| 2 −1 0 | 2.6376 | 33.96 | 2 | 149.7 | 2.2 | 61.1 | 28.8 |
| −2 1 1 | 2.5954 | 34.53 | 2 | 112.9 | 1.2 | 45.3 | 15.3 |
| 0 4 −2 | 2.4774 | 36.23 | 2 | 85.9 | 0.6 | 43.2 | 12.8 |
| 1 1 −6 | 2.4659 | 36.41 | 2 | 124.9 | 1.3 | 48.1 | 15.7 |
| 0 3 −6 | 2.4002 | 37.44 | 2 | 275.1 | 6.1 | 60.1 | 23.2 |
| 2 −2 2 | 2.3998 | 37.45 | 2 | 169.9 | 2.3 | 45.4 | 13.3 |
| 1 −1 6 | 2.3866 | 37.66 | 2 | 53.4 | 0.2 | 54.6 | 19.0 |
| 0 3 3 | 2.3797 | 37.77 | 2 | 93.9 | 0.7 | 74.6 | 35.3 |
| 2 1 1 | 2.3754 | 37.84 | 2 | 31.2 | 0.1 | 53.5 | 18.1 |
| 1 2 −6 | 2.3686 | 37.96 | 2 | 99.8 | 0.8 | 60.4 | 22.9 |
| 0 4 −4 | 2.3667 | 37.99 | 2 | 42.6 | 0.1 | 43.1 | 11.6 |
| 1 −2 6 | 2.3662 | 38.00 | 2 | 162.9 | 2.1 | 52.4 | 17.2 |
| 2 −1 3 | 2.3632 | 38.05 | 2 | 257.2 | 5.1 | 53.2 | 17.7 |
| 0 1 −7 | 2.3342 | 38.54 | 2 | 128.0 | 1.2 | 81.9 | 41.0 |
| 1 −4 1 | 2.3336 | 38.55 | 2 | 68.8 | 0.4 | 43.3 | 11.5 |
| 1 3 −5 | 2.3327 | 38.56 | 2 | 253.3 | 4.8 | 108.1 | 71.3 |
| 1 −4 3 | 2.3163 | 38.85 | 2 | 98.2 | 0.7 | 50.6 | 15.4 |
| 0 2 −7 | 2.3080 | 38.99 | 2 | 131.7 | 1.3 | 75.5 | 34.1 |
| 2 −2 3 | 2.2976 | 39.18 | 2 | 163.5 | 1.9 | 56.8 | 19.1 |
| 0 2 5 | 2.2918 | 39.28 | 2 | 119.0 | 1.0 | 84.3 | 41.9 |
| −1 3 3 | 2.2893 | 39.33 | 2 | 73.1 | 0.4 | 81.0 | 38.7 |
| 2 0 3 | 2.2868 | 39.37 | 2 | 180.6 | 2.3 | 76.6 | 34.5 |
| −2 2 2 | 2.2767 | 39.55 | 2 | 62.9 | 0.3 | 75.9 | 33.6 |
| 1 −4 0 | 2.2667 | 39.73 | 2 | 97.6 | 0.7 | 50.1 | 14.5 |
| 1 0 6 | 2.2642 | 39.78 | 2 | 46.5 | 0.2 | 53.5 | 16.5 |
| 2 1 2 | 2.2504 | 40.03 | 2 | 104.3 | 0.8 | 46.7 | 12.5 |
| 1 3 2 | 2.2425 | 40.18 | 2 | 169.6 | 2.0 | 53.9 | 16.5 |
| 1 −4 4 | 2.2354 | 40.31 | 2 | 196.8 | 2.6 | 106.3 | 63.7 |
| −1 2 5 | 2.2014 | 40.96 | 2 | 217.6 | 3.1 | 73.3 | 29.4 |
| 2 −3 1 | 2.1954 | 41.08 | 2 | 102.3 | 0.7 | 56.7 | 17.5 |
| 2 2 0 | 2.1833 | 41.32 | 2 | 37.7 | 0.1 | 55.2 | 16.5 |
| 1 1 −7 | 2.1720 | 41.54 | 2 | 168.9 | 1.8 | 65.8 | 23.1 |
| 2 −2 4 | 2.1645 | 41.69 | 2 | 139.6 | 1.2 | 50.5 | 13.5 |
| 1 4 −3 | 2.1396 | 42.20 | 2 | 126.1 | 1.0 | 48.7 | 12.3 |
| 1 2 −7 | 2.1246 | 42.51 | 2 | 283.2 | 4.8 | 86.9 | 38.7 |
| 2 −3 3 | 2.1208 | 42.60 | 2 | 277.9 | 4.6 | 74.1 | 28.1 |
| 1 4 −1 | 2.1177 | 42.66 | 2 | 211.4 | 2.7 | 73.4 | 27.5 |
| 2 0 4 | 2.1143 | 42.73 | 2 | 144.8 | 1.3 | 69.9 | 24.9 |
| 1 −2 7 | 2.1057 | 42.92 | 2 | 173.2 | 1.8 | 57.0 | 16.4 |
| −2 3 1 | 2.1055 | 42.92 | 2 | 261.4 | 4.0 | 69.1 | 24.1 |
| 2 2 1 | 2.1035 | 42.96 | 2 | 209.8 | 2.6 | 99.7 | 50.0 |
| 2 1 −5 | 2.0903 | 43.25 | 2 | 162.3 | 1.5 | 63.5 | 20.0 |
| −1 3 4 | 2.0828 | 43.41 | 2 | 175.6 | 1.8 | 51.9 | 13.3 |
| 0 4 2 | 2.0822 | 43.42 | 2 | 175.2 | 1.8 | 71.8 | 25.4 |
| 1 3 3 | 2.0674 | 43.75 | 2 | 168.9 | 1.6 | 49.5 | 11.9 |
| 0 2 −8 | 2.0367 | 44.45 | 2 | 101.9 | 0.6 | 60.3 | 17.2 |
| 2 −1 5 | 2.0253 | 44.71 | 2 | 271.1 | 4.0 | 50.9 | 12.2 |
| 2 −2 5 | 2.0174 | 44.89 | 2 | 112.3 | 0.7 | 50.7 | 12.0 |
| 1 2 5 | 2.0160 | 44.93 | 2 | 279.1 | 4.2 | 66.5 | 20.6 |
| −2 3 2 | 2.0122 | 45.02 | 2 | 349.8 | 6.5 | 114.4 | 60.7 |
| 2 2 −5 | 1.9910 | 45.52 | 2 | 230.5 | 2.8 | 55.4 | 13.9 |
| −1 2 6 | 1.9676 | 46.10 | 2 | 193.5 | 1.9 | 54.4 | 13.2 |
| −1 1 7 | 1.9594 | 46.30 | 2 | 177.8 | 1.6 | 54.1 | 12.9 |
| 2 3 −2 | 1.9586 | 46.32 | 2 | 119.6 | 0.7 | 50.0 | 11.0 |
| 2 1 4 | 1.9512 | 46.50 | 2 | 186.8 | 1.7 | 53.5 | 12.5 |
| 2 3 −1 | 1.9438 | 46.69 | 2 | 204.2 | 2.0 | 56.7 | 14.0 |
| 1 −5 3 | 1.9254 | 47.17 | 2 | 275.8 | 3.6 | 72.5 | 22.5 |
| 2 −4 1 | 1.9196 | 47.32 | 2 | 292.3 | 4.1 | 68.6 | 20.1 |
| 1 2 −8 | 1.9137 | 47.47 | 2 | 283.0 | 3.8 | 67.4 | 19.2 |
| 1 −5 1 | 1.9053 | 47.69 | 2 | 284.5 | 3.8 | 63.8 | 17.1 |
| 2 3 0 | 1.9004 | 47.82 | 2 | 428.4 | 8.5 | 106.7 | 47.6 |
| −1 4 3 | 1.9000 | 47.84 | 2 | 246.6 | 2.8 | 53.5 | 11.9 |
| −1 3 5 | 1.8950 | 47.97 | 2 | 128.3 | 0.8 | 54.6 | 12.4 |
| 1 −5 4 | 1.8923 | 48.04 | 2 | 142.4 | 0.9 | 53.6 | 11.9 |
| 1 0 −8 | 1.8734 | 48.56 | 2 | 121.8 | 0.7 | 68.6 | 19.2 |
| 1 −1 8 | 1.8695 | 48.66 | 2 | 172.3 | 1.3 | 64.0 | 16.6 |
| 1 −5 0 | 1.8548 | 49.08 | 2 | 184.2 | 1.5 | 59.5 | 14.2 |
| 1 4 2 | 1.8519 | 49.16 | 2 | 309.3 | 4.2 | 66.8 | 17.8 |
| 0 1 −9 | 1.8050 | 50.52 | 2 | 261.2 | 2.8 | 59.8 | 13.6 |
| 0 4 −8 | 1.8001 | 50.67 | 2 | 274.2 | 3.1 | 64.9 | 16.0 |
| 1 5 −3 | 1.7887 | 51.02 | 2 | 182.4 | 1.3 | 58.7 | 12.9 |
| 2 −4 5 | 1.7757 | 51.42 | 2 | 260.3 | 2.7 | 77.5 | 22.3 |
| −1 2 7 | 1.7719 | 51.54 | 2 | 269.9 | 2.8 | 54.7 | 11.0 |
| 2 0 −7 | 1.7688 | 51.63 | 2 | 326.7 | 4.2 | 84.3 | 26.2 |
| 1 −5 6 | 1.7596 | 51.92 | 2 | 299.6 | 3.4 | 75.8 | 20.9 |
| −2 4 2 | 1.7579 | 51.98 | 2 | 209.6 | 1.7 | 76.1 | 21.1 |
| 1 5 −1 | 1.7527 | 52.14 | 2 | 251.5 | 2.4 | 68.5 | 17.0 |
| 2 3 2 | 1.7513 | 52.19 | 2 | 216.2 | 1.8 | 68.0 | 16.7 |
| 3 0 1 | 1.7360 | 52.68 | 2 | 185.7 | 1.3 | 58.0 | 12.0 |
| 1 2 −9 | 1.7334 | 52.77 | 2 | 257.6 | 2.5 | 61.3 | 13.3 |
| 3 −2 1 | 1.7247 | 53.06 | 2 | 224.4 | 1.8 | 63.2 | 14.0 |
| −3 2 1 | 1.7095 | 53.57 | 2 | 228.8 | 1.9 | 56.9 | 11.2 |
| 1 −2 9 | 1.7047 | 53.73 | 2 | 204.2 | 1.5 | 73.9 | 18.9 |
| 1 5 0 | 1.7040 | 53.75 | 2 | 295.8 | 3.1 | 99.3 | 34.0 |
| 3 1 0 | 1.6912 | 54.19 | 2 | 222.0 | 1.7 | 63.2 | 13.6 |
| −3 1 3 | 1.6884 | 54.29 | 2 | 262.1 | 2.4 | 69.0 | 16.2 |
| 1 4 −8 | 1.6871 | 54.33 | 2 | 151.8 | 0.8 | 57.3 | 11.1 |
| 2 −5 3 | 1.6766 | 54.70 | 2 | 102.4 | 0.4 | 67.4 | 15.2 |
| 1 −3 9 | 1.6737 | 54.81 | 2 | 245.3 | 2.0 | 73.0 | 17.8 |
| 1 −5 7 | 1.6732 | 54.82 | 2 | 335.4 | 3.8 | 79.4 | 21.0 |
| 0 4 −9 | 1.6627 | 55.20 | 2 | 316.9 | 3.4 | 83.5 | 23.0 |
| 3 −2 3 | 1.6594 | 55.32 | 2 | 242.1 | 1.9 | 67.8 | 15.1 |
| 3 1 1 | 1.6588 | 55.34 | 2 | 205.1 | 1.4 | 62.3 | 12.8 |
| 1 1 8 | 1.6562 | 55.43 | 2 | 244.6 | 2.0 | 70.9 | 16.5 |
| 2 0 7 | 1.6427 | 55.93 | 2 | 167.6 | 0.9 | 59.7 | 11.5 |
| 0 6 −2 | 1.6409 | 56.00 | 2 | 156.6 | 0.8 | 65.0 | 13.6 |
| 2 0 −8 | 1.6270 | 56.52 | 2 | 225.5 | 1.6 | 62.9 | 12.6 |
| −3 1 4 | 1.6257 | 56.57 | 2 | 268.9 | 2.3 | 65.7 | 13.7 |
| 0 5 3 | 1.6174 | 56.88 | 2 | 224.1 | 1.6 | 62.3 | 12.2 |
| 3 2 −2 | 1.6050 | 57.36 | 2 | 289.5 | 2.6 | 72.6 | 16.4 |
| 0 3 7 | 1.5968 | 57.68 | 2 | 354.6 | 3.8 | 63.2 | 12.3 |
| −2 4 4 | 1.5819 | 58.28 | 2 | 192.0 | 1.1 | 60.3 | 11.0 |
| 3 1 −5 | 1.5730 | 58.64 | 2 | 158.3 | 0.7 | 63.6 | 12.2 |
| 1 −2 10 | 1.5509 | 59.56 | 2 | 274.4 | 2.1 | 67.0 | 13.2 |
| 0 6 1 | 1.5158 | 61.08 | 2 | 195.4 | 1.0 | 63.2 | 11.3 |
| −1 6 1 | 1.5128 | 61.22 | 2 | 133.9 | 0.5 | 81.6 | 18.8 |
| 0 3 −11 | 1.4739 | 63.02 | 2 | 154.9 | 0.6 | 88.1 | 20.9 |
| −1 2 9 | 1.4686 | 63.27 | 2 | 242.3 | 1.4 | 75.6 | 15.3 |
| 3 3 −4 | 1.4660 | 63.40 | 2 | 140.2 | 0.5 | 65.8 | 11.6 |
| 3 −2 6 | 1.4658 | 63.40 | 2 | 310.5 | 2.4 | 98.6 | 26.0 |
| −2 2 8 | 1.4601 | 63.68 | 2 | 73.7 | 0.1 | 70.9 | 13.4 |
| −2 1 9 | 1.4392 | 64.72 | 2 | 219.3 | 1.1 | 94.4 | 23.1 |
| 0 7 −2 | 1.4011 | 66.71 | 2 | 210.0 | 1.0 | 70.0 | 12.2 |

### Limits

As a test, six supercells were drawn from the harmonic phonons' own distribution of displacements, with zero-point motion. This is the rms force that the harmonic constants miss in them, as a share of the whole, at the first of 100, 300 and 600 K where it passes 40%. The test's supercell is smaller than the phonons', and has harmonic constants of its own. A large share need not shift an element's mean frequency much.

| T (K) | All atoms of S349 | F | Ge | Ru | Hg | Pb |
| --- | --- | --- | --- | --- | --- | --- |
| 300 | 40% | 44% | 37% | 30% | 47% | 33% |
| 600 | 57% | 64% | 48% | 39% | 57% | 50% |

Texture, absorption, anomalous scattering and diffuse scattering are left out. The neutron pattern is the nuclei's alone, with no magnetic lines. Neutrons are strongly absorbed by natural Hg, and that absorption is left out. With the force constants interpolated between the supercell's own wave vectors, S349 has imaginary modes down to 0.06i THz, which are left out of any sum that meets them. At q = (−1/17, 1/17, 2/17) in the conventional cell's reciprocal axes, interpolation gives 0.06i THz, and a supercell that holds that wave vector gives 0.18 THz. So that mode is an artefact of the interpolation. In S349 57% of the rms force at 600 K isn't harmonic, so its values at that temperature and above are rough. For Hg in S349 47% of the rms force isn't harmonic at 300 K, so that element's motion is rough from there. No separate long-range electric term is added to the phonons, so the splitting of longitudinal from transverse optical modes is missing at Γ and rough near it.

## Local structure and the atoms' vibrations of polymorph S349

The phonons here are calculated in the learned interatomic potential that was used for the structure search.

Total scattering and X-ray absorption fine structure see distances between atoms, blurred by vibration. Neighbours tend to move together, so the blur is less than their separate motions would give. For two atoms joined by the unit vector d, the mean square relative displacement is σ² = d·U₁·d + d·U₂·d − 2⟨(d·u₁)(d·u₂)⟩, where U is an atom's own mean square displacement and the last term is summed over all the phonons with their phases.

### Polymorph S349

The phonons are the learned potential's, from a supercell of 2744 atoms and a mesh of 12×6×4 wave vectors. Distances are those of its static structure, with no thermal expansion.

#### Near contacts

Each row is a set of contacts that symmetry makes equal, in the first shell of its two elements. Two elements are listed if their shortest distance is within 1.25 times the larger of their nearest-neighbour distances. A shell ends at the widest gap in their distances that begins within 1.35 times the shortest. σ² is in Å². The last column is the share of the two atoms' separate motion at 300 K that their moving together removes.

| Pair | Length (Å) | In the primitive cell | σ² at 20 K | σ² at 100 K | σ² at 200 K | σ² at 300 K | σ² at 450 K | σ² at 600 K | Correlation |
| --- | --- | --- | --- | --- | --- | --- | --- | --- | --- |
| Ge–F | 1.679 | 1 | 0.0014 | 0.0014 | 0.0014 | 0.0015 | 0.0017 | 0.0020 | 98% |
| Ge–F | 1.680 | 1 | 0.0014 | 0.0014 | 0.0015 | 0.0015 | 0.0017 | 0.0020 | 98% |
| Ge–F | 1.682 | 1 | 0.0014 | 0.0014 | 0.0015 | 0.0015 | 0.0017 | 0.0020 | 98% |
| Ge–F | 1.696 | 1 | 0.0015 | 0.0015 | 0.0015 | 0.0016 | 0.0019 | 0.0022 | 98% |
| Ge–F | 1.749 | 1 | 0.0018 | 0.0018 | 0.0019 | 0.0021 | 0.0026 | 0.0031 | 96% |
| Ge–F | 1.760 | 1 | 0.0018 | 0.0019 | 0.0020 | 0.0022 | 0.0027 | 0.0033 | 95% |
| Ge–F | 1.760 | 1 | 0.0018 | 0.0019 | 0.0020 | 0.0022 | 0.0027 | 0.0033 | 95% |
| Ge–F | 1.761 | 1 | 0.0019 | 0.0019 | 0.0020 | 0.0022 | 0.0026 | 0.0032 | 94% |
| Ge–F | 1.775 | 1 | 0.0019 | 0.0019 | 0.0020 | 0.0023 | 0.0028 | 0.0034 | 92% |
| Ge–F | 1.777 | 1 | 0.0019 | 0.0020 | 0.0021 | 0.0024 | 0.0030 | 0.0036 | 94% |
| Ge–F | 1.786 | 1 | 0.0020 | 0.0020 | 0.0021 | 0.0024 | 0.0030 | 0.0037 | 93% |
| Ge–F | 1.792 | 1 | 0.0020 | 0.0021 | 0.0022 | 0.0025 | 0.0031 | 0.0038 | 90% |
| Ge–F | 1.805 | 1 | 0.0021 | 0.0022 | 0.0024 | 0.0028 | 0.0036 | 0.0045 | 93% |
| Ge–F | 1.820 | 1 | 0.0022 | 0.0023 | 0.0026 | 0.0030 | 0.0039 | 0.0048 | 90% |
| Ge–F | 1.831 | 1 | 0.0024 | 0.0025 | 0.0028 | 0.0033 | 0.0043 | 0.0054 | 87% |
| Ge–F | 1.955 | 1 | 0.0032 | 0.0035 | 0.0045 | 0.0058 | 0.0080 | 0.0103 | 84% |
| Ru–F | 1.799 | 1 | 0.0015 | 0.0015 | 0.0015 | 0.0016 | 0.0018 | 0.0021 | 98% |
| Ru–F | 1.800 | 1 | 0.0015 | 0.0015 | 0.0015 | 0.0016 | 0.0018 | 0.0021 | 96% |
| Ru–F | 1.800 | 1 | 0.0014 | 0.0014 | 0.0015 | 0.0015 | 0.0018 | 0.0021 | 98% |
| Ru–F | 1.808 | 1 | 0.0015 | 0.0015 | 0.0015 | 0.0016 | 0.0018 | 0.0021 | 97% |
| Ru–F | 1.809 | 1 | 0.0015 | 0.0015 | 0.0015 | 0.0016 | 0.0018 | 0.0022 | 97% |
| Ru–F | 1.813 | 1 | 0.0015 | 0.0015 | 0.0015 | 0.0016 | 0.0018 | 0.0022 | 96% |
| Ru–F | 1.816 | 1 | 0.0015 | 0.0015 | 0.0015 | 0.0016 | 0.0019 | 0.0022 | 94% |
| Ru–F | 1.861 | 1 | 0.0017 | 0.0017 | 0.0018 | 0.0020 | 0.0024 | 0.0028 | 93% |
| Ru–F | 1.886 | 1 | 0.0018 | 0.0018 | 0.0019 | 0.0021 | 0.0025 | 0.0030 | 95% |
| Ru–F | 1.897 | 1 | 0.0018 | 0.0018 | 0.0019 | 0.0021 | 0.0026 | 0.0032 | 95% |
| Ru–F | 1.915 | 1 | 0.0019 | 0.0020 | 0.0022 | 0.0025 | 0.0031 | 0.0039 | 95% |
| Ru–F | 1.915 | 1 | 0.0018 | 0.0019 | 0.0020 | 0.0022 | 0.0027 | 0.0033 | 93% |
| Ru–F | 1.938 | 1 | 0.0020 | 0.0020 | 0.0021 | 0.0024 | 0.0030 | 0.0037 | 91% |
| Ru–F | 1.947 | 1 | 0.0020 | 0.0021 | 0.0023 | 0.0026 | 0.0033 | 0.0041 | 96% |
| Ru–F | 1.953 | 1 | 0.0020 | 0.0020 | 0.0022 | 0.0024 | 0.0031 | 0.0038 | 91% |
| Ru–F | 1.964 | 1 | 0.0021 | 0.0021 | 0.0023 | 0.0026 | 0.0033 | 0.0041 | 92% |
| Ru–F | 1.970 | 1 | 0.0022 | 0.0022 | 0.0024 | 0.0027 | 0.0035 | 0.0044 | 95% |
| Ru–F | 1.976 | 1 | 0.0022 | 0.0022 | 0.0025 | 0.0029 | 0.0037 | 0.0047 | 93% |
| Hg–F | 2.239 | 1 | 0.0029 | 0.0035 | 0.0048 | 0.0065 | 0.0091 | 0.0119 | 85% |
| Hg–F | 2.266 | 1 | 0.0030 | 0.0038 | 0.0055 | 0.0075 | 0.0107 | 0.0139 | 76% |
| Hg–F | 2.275 | 1 | 0.0031 | 0.0039 | 0.0056 | 0.0077 | 0.0109 | 0.0143 | 75% |
| Hg–F | 2.294 | 1 | 0.0031 | 0.0039 | 0.0057 | 0.0078 | 0.0112 | 0.0146 | 76% |
| Hg–F | 2.317 | 1 | 0.0032 | 0.0043 | 0.0066 | 0.0091 | 0.0131 | 0.0172 | 79% |
| Hg–F | 2.319 | 1 | 0.0042 | 0.0052 | 0.0078 | 0.0108 | 0.0156 | 0.0205 | 77% |
| Hg–F | 2.325 | 1 | 0.0037 | 0.0049 | 0.0074 | 0.0104 | 0.0149 | 0.0196 | 68% |
| Hg–F | 2.343 | 1 | 0.0043 | 0.0058 | 0.0091 | 0.0127 | 0.0185 | 0.0243 | 73% |
| Hg–F | 2.370 | 1 | 0.0042 | 0.0060 | 0.0095 | 0.0134 | 0.0195 | 0.0257 | 73% |
| Hg–F | 2.380 | 1 | 0.0039 | 0.0055 | 0.0087 | 0.0122 | 0.0177 | 0.0233 | 73% |
| Hg–F | 2.390 | 1 | 0.0051 | 0.0077 | 0.0128 | 0.0184 | 0.0269 | 0.0356 | 64% |
| Hg–F | 2.391 | 1 | 0.0044 | 0.0062 | 0.0100 | 0.0141 | 0.0205 | 0.0271 | 74% |
| Hg–F | 2.416 | 1 | 0.0038 | 0.0054 | 0.0085 | 0.0120 | 0.0173 | 0.0228 | 61% |
| Hg–F | 2.455 | 1 | 0.0056 | 0.0084 | 0.0140 | 0.0201 | 0.0295 | 0.0391 | 60% |
| Hg–F | 2.554 | 1 | 0.0060 | 0.0110 | 0.0193 | 0.0281 | 0.0416 | 0.0551 | 47% |
| Pb–F | 1.938 | 1 | 0.0016 | 0.0016 | 0.0016 | 0.0018 | 0.0021 | 0.0025 | 96% |
| Pb–F | 1.938 | 1 | 0.0016 | 0.0016 | 0.0016 | 0.0018 | 0.0021 | 0.0025 | 95% |
| Pb–F | 1.983 | 1 | 0.0018 | 0.0018 | 0.0019 | 0.0022 | 0.0027 | 0.0034 | 94% |
| Pb–F | 1.984 | 1 | 0.0018 | 0.0019 | 0.0020 | 0.0023 | 0.0029 | 0.0037 | 94% |
| Pb–F | 2.015 | 1 | 0.0019 | 0.0020 | 0.0021 | 0.0025 | 0.0032 | 0.0039 | 92% |
| Pb–F | 2.023 | 1 | 0.0020 | 0.0021 | 0.0023 | 0.0026 | 0.0034 | 0.0042 | 91% |
| Pb–F | 2.036 | 1 | 0.0020 | 0.0021 | 0.0023 | 0.0027 | 0.0035 | 0.0044 | 90% |
| Pb–F | 2.040 | 1 | 0.0020 | 0.0020 | 0.0022 | 0.0026 | 0.0033 | 0.0041 | 92% |
| Pb–F | 2.044 | 1 | 0.0021 | 0.0021 | 0.0024 | 0.0028 | 0.0037 | 0.0046 | 89% |
| Pb–F | 2.049 | 1 | 0.0020 | 0.0021 | 0.0024 | 0.0028 | 0.0036 | 0.0045 | 93% |
| Pb–F | 2.085 | 1 | 0.0022 | 0.0023 | 0.0027 | 0.0033 | 0.0043 | 0.0055 | 93% |
| Pb–F | 2.147 | 1 | 0.0025 | 0.0027 | 0.0034 | 0.0044 | 0.0060 | 0.0077 | 86% |
| Pb–F | 2.161 | 1 | 0.0025 | 0.0027 | 0.0032 | 0.0040 | 0.0055 | 0.0070 | 88% |
| Pb–F | 2.186 | 1 | 0.0026 | 0.0029 | 0.0036 | 0.0046 | 0.0063 | 0.0081 | 87% |
| Pb–F | 2.210 | 1 | 0.0029 | 0.0031 | 0.0040 | 0.0051 | 0.0071 | 0.0091 | 83% |
| Pb–F | 2.229 | 1 | 0.0030 | 0.0037 | 0.0054 | 0.0073 | 0.0104 | 0.0135 | 70% |
| Pb–F | 2.240 | 1 | 0.0033 | 0.0037 | 0.0050 | 0.0067 | 0.0094 | 0.0123 | 82% |
| Pb–F | 2.262 | 1 | 0.0035 | 0.0039 | 0.0052 | 0.0069 | 0.0098 | 0.0127 | 83% |
| Pb–F | 2.315 | 1 | 0.0035 | 0.0045 | 0.0068 | 0.0094 | 0.0136 | 0.0178 | 68% |
| Pb–F | 2.337 | 1 | 0.0045 | 0.0058 | 0.0089 | 0.0124 | 0.0181 | 0.0238 | 73% |
| Pb–F | 2.394 | 1 | 0.0034 | 0.0046 | 0.0070 | 0.0097 | 0.0140 | 0.0184 | 68% |

Where a shell is narrow, a measurement sees its thermal σ² and the static variance of its lengths added together. By kind, and split at any gap of over 0.2 Å, these are:

| Pair | Contacts in the primitive cell | Mean length (Å) | Static variance (Å²) | Thermal σ² at 20 K (Å²) | At 300 K | Range of lengths (Å) | Range of σ² at 300 K |
| --- | --- | --- | --- | --- | --- | --- | --- |
| Ge–F | 16 | 1.769 | 0.0045 | 0.0019 | 0.0025 | 1.679 to 1.955 | 0.0015 to 0.0058 |
| Ru–F | 18 | 1.881 | 0.0044 | 0.0018 | 0.0021 | 1.799 to 1.976 | 0.0015 to 0.0029 |
| Hg–F | 15 | 2.356 | 0.0061 | 0.0040 | 0.0127 | 2.239 to 2.554 | 0.0065 to 0.0281 |
| Pb–F | 21 | 2.125 | 0.0176 | 0.0025 | 0.0047 | 1.938 to 2.394 | 0.0018 to 0.0124 |

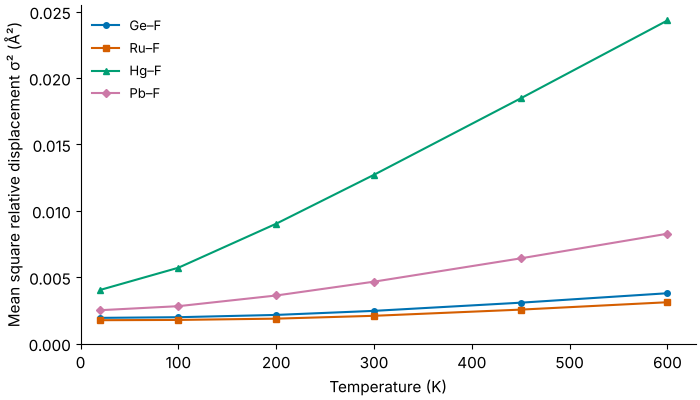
The mean σ² of each kind of near contact in S349. A stiff bond has a small value that rises slowly.

#### Pair distribution

Every pair within 13.5 Å adds a Gaussian of variance σ² at its distance. With ρᵢⱼ(r) the pairs of two elements per Å and per atom, each counted from both of its atoms, ρ the atoms per Å³ and w an element's weight, G(r) = Σ wᵢ·wⱼ·ρᵢⱼ(r)/(⟨w⟩²·r) − 4πr·ρ. Here ρ = 1/14.467. For X-rays w is taken as the atomic number, and for neutrons it is the natural element's scattering length in pymatgen's table. At 300 K, in 1/Å²:

| r (Å) | X-rays | neutrons |
| --- | --- | --- |
| 1.20 | −1.04 | −1.04 |
| 1.30 | −1.13 | −1.13 |
| 1.40 | −1.22 | −1.22 |
| 1.50 | −1.30 | −1.30 |
| 1.60 | −1.32 | −1.28 |
| 1.70 | −0.46 | 0.07 |
| 1.80 | 1.03 | 1.59 |
| 1.90 | 0.47 | 0.34 |
| 2.00 | 1.09 | 0.47 |
| 2.10 | −0.17 | −0.61 |
| 2.20 | 0.08 | −0.29 |
| 2.30 | 0.24 | 0.09 |
| 2.40 | −0.18 | 0.32 |
| 2.50 | −0.51 | 0.95 |
| 2.60 | −0.75 | 1.42 |
| 2.70 | −1.14 | 1.05 |
| 2.80 | −1.55 | 0.32 |
| 2.90 | −1.80 | −0.14 |
| 3.00 | −1.97 | −0.52 |
| 3.10 | −2.10 | −0.89 |
| 3.20 | −2.05 | −1.12 |
| 3.30 | −1.13 | −1.02 |
| 3.40 | −0.30 | −0.81 |
| 3.50 | 0.09 | −0.58 |
| 3.60 | 0.33 | −0.27 |
| 3.70 | 0.70 | 0.14 |
| 3.80 | 1.34 | 0.24 |
| 3.90 | 2.07 | 0.32 |
| 4.00 | 2.00 | 0.09 |
| 4.10 | 1.93 | −0.08 |
| 4.20 | 1.05 | −0.33 |
| 4.30 | −0.18 | −0.50 |
| 4.40 | −0.60 | −0.39 |
| 4.50 | −0.70 | −0.14 |
| 4.60 | −0.32 | 0.26 |
| 4.70 | 0.32 | 0.72 |
| 4.80 | 0.63 | 1.00 |
| 4.90 | 0.36 | 0.97 |
| 5.00 | −0.04 | 0.80 |
| 5.10 | 0.14 | 0.72 |
| 5.20 | 1.05 | 0.76 |
| 5.30 | 1.92 | 0.75 |
| 5.40 | 1.83 | 0.52 |
| 5.50 | 0.96 | 0.15 |
| 5.60 | 0.17 | −0.17 |
| 5.70 | −0.19 | −0.37 |
| 5.80 | −0.29 | −0.48 |
| 5.90 | −0.24 | −0.47 |
| 6.00 | −0.02 | −0.39 |
| 6.10 | 0.30 | −0.28 |
| 6.20 | 0.47 | −0.19 |
| 6.30 | 0.26 | −0.12 |
| 6.40 | −0.26 | −0.15 |
| 6.50 | −0.87 | −0.27 |
| 6.60 | −1.27 | −0.42 |
| 6.70 | −1.24 | −0.45 |
| 6.80 | −0.78 | −0.32 |
| 6.90 | −0.19 | −0.10 |
| 7.00 | 0.15 | 0.09 |
| 7.10 | 0.14 | 0.20 |
| 7.20 | −0.06 | 0.26 |
| 7.30 | −0.22 | 0.33 |
| 7.40 | −0.27 | 0.39 |
| 7.50 | −0.32 | 0.38 |
| 7.60 | −0.49 | 0.26 |
| 7.70 | −0.69 | 0.07 |
| 7.80 | −0.78 | −0.13 |
| 7.90 | −0.77 | −0.30 |
| 8.00 | −0.66 | −0.40 |

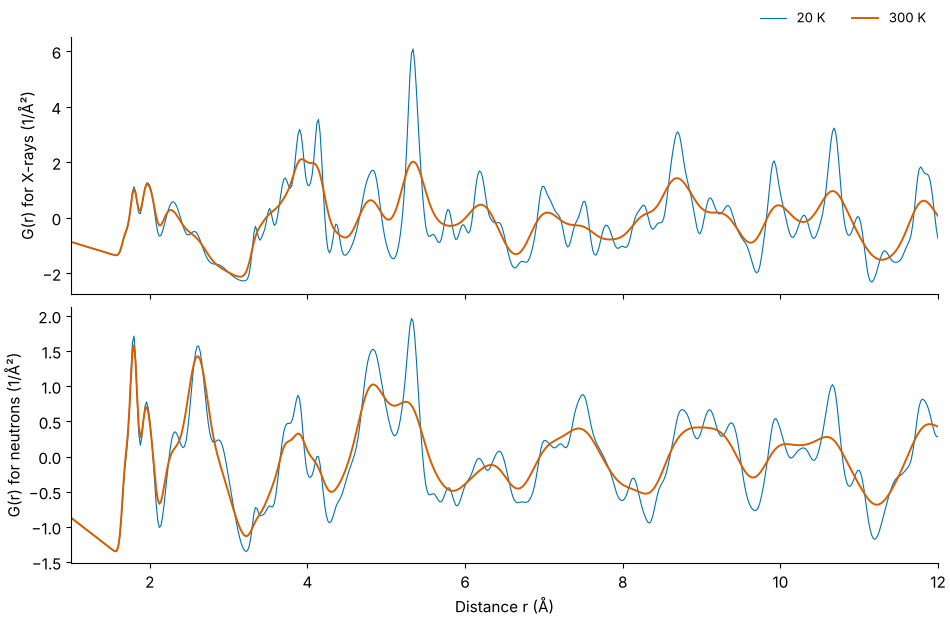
The reduced pair distribution function of S349 at 20 and 300 K, weighted for X-rays and for neutrons. The peaks' widths come from harmonic vibration alone, with no instrument's blur.

#### Kinetic energies and isotopes

An atom's kinetic energy K is half of its share of every mode's energy, and its mean force constant is its mass times its mean square angular frequency. K exceeds the classical 3kT/2 by an amount that, when hot, goes as the force constant over the mass, so among one element's sites the stiffest draws the heavy isotopes most. Modes too soft to count elsewhere are given their classical energy here. For a nominal isotope one unit heavier than the element's mean mass m, whether or not it has one, ln β = (K/kT − 3/2)/(m + 1), to first order in the mass. For the first site below at 300 K that is (45.615/25.852 − 1.5)/(19.00 + 1) = 13.22×10⁻³. Between two phases at equilibrium the difference of their 1000 ln β is the vibrational part of the fractionation, per thousand. In the heaviest elements the nucleus's size matters more.

| Element | Atoms | Nearest neighbour (Å) | K at 20 K (meV) | K at 300 K | K at 600 K | Force constant (N/m) | 1000 ln β at 300 K | At 600 K |
| --- | --- | --- | --- | --- | --- | --- | --- | --- |
| F | 1 | 2.044 | 25.100 | 45.615 | 81.164 | 111 | 13.22 | 3.49 |
| F | 1 | 1.938 | 26.710 | 47.743 | 82.448 | 152 | 17.34 | 4.73 |
| F | 1 | 1.964 | 29.603 | 47.538 | 82.196 | 143 | 16.94 | 4.49 |
| F | 1 | 1.786 | 29.757 | 48.437 | 82.741 | 160 | 18.68 | 5.01 |
| F | 1 | 1.938 | 26.143 | 47.509 | 82.316 | 148 | 16.89 | 4.60 |
| F | 1 | 1.800 | 30.885 | 50.114 | 83.846 | 197 | 21.93 | 6.08 |
| F | 1 | 1.970 | 29.035 | 47.127 | 81.954 | 135 | 16.15 | 4.25 |
| F | 1 | 1.955 | 29.572 | 47.608 | 82.212 | 143 | 17.08 | 4.50 |
| F | 1 | 1.777 | 31.911 | 49.162 | 83.124 | 172 | 20.09 | 5.38 |
| F | 1 | 1.976 | 30.469 | 47.824 | 82.338 | 147 | 17.50 | 4.62 |
| F | 1 | 1.816 | 30.413 | 49.683 | 83.589 | 189 | 21.09 | 5.83 |
| F | 1 | 1.679 | 31.238 | 50.883 | 84.382 | 216 | 23.41 | 6.60 |
| F | 1 | 1.792 | 29.281 | 47.740 | 82.333 | 147 | 17.34 | 4.62 |
| F | 1 | 1.749 | 31.356 | 49.218 | 83.202 | 175 | 20.19 | 5.46 |
| F | 1 | 1.938 | 31.566 | 48.440 | 82.685 | 158 | 18.69 | 4.96 |
| F | 1 | 1.805 | 29.891 | 48.157 | 82.555 | 154 | 18.14 | 4.83 |
| F | 1 | 1.953 | 31.244 | 48.372 | 82.649 | 157 | 18.56 | 4.93 |
| F | 1 | 1.696 | 30.486 | 50.392 | 84.035 | 204 | 22.46 | 6.27 |
| F | 1 | 1.813 | 30.883 | 49.841 | 83.669 | 192 | 21.40 | 5.91 |
| F | 1 | 1.775 | 30.528 | 48.585 | 82.828 | 163 | 18.97 | 5.10 |
| F | 1 | 1.680 | 30.866 | 50.782 | 84.316 | 214 | 23.22 | 6.54 |
| F | 1 | 1.984 | 27.981 | 47.199 | 82.055 | 139 | 16.29 | 4.35 |
| F | 1 | 1.831 | 30.093 | 47.823 | 82.349 | 147 | 17.49 | 4.64 |
| F | 1 | 1.760 | 30.607 | 48.911 | 83.026 | 170 | 19.60 | 5.29 |
| F | 1 | 1.761 | 30.843 | 48.791 | 82.950 | 167 | 19.37 | 5.22 |
| F | 1 | 1.808 | 31.274 | 50.156 | 83.859 | 198 | 22.01 | 6.10 |
| F | 1 | 2.049 | 27.340 | 46.439 | 81.588 | 124 | 14.82 | 3.90 |
| F | 1 | 1.947 | 31.162 | 48.346 | 82.624 | 156 | 18.51 | 4.90 |
| F | 1 | 1.682 | 30.870 | 50.736 | 84.285 | 213 | 23.13 | 6.51 |
| F | 1 | 1.809 | 30.576 | 49.831 | 83.676 | 192 | 21.38 | 5.92 |
| F | 1 | 2.023 | 26.153 | 46.009 | 81.372 | 117 | 13.99 | 3.69 |
| F | 1 | 1.820 | 30.525 | 47.972 | 82.426 | 150 | 17.78 | 4.71 |
| F | 1 | 1.983 | 27.304 | 46.876 | 81.876 | 133 | 15.66 | 4.18 |
| F | 1 | 1.915 | 30.660 | 48.294 | 82.631 | 157 | 18.41 | 4.91 |
| F | 1 | 2.015 | 26.553 | 46.446 | 81.634 | 126 | 14.83 | 3.94 |
| F | 1 | 1.897 | 29.266 | 47.757 | 82.356 | 148 | 17.37 | 4.64 |
| F | 1 | 2.036 | 26.262 | 46.061 | 81.402 | 118 | 14.09 | 3.72 |
| F | 1 | 1.886 | 29.445 | 48.197 | 82.629 | 157 | 18.22 | 4.91 |
| F | 1 | 2.040 | 25.753 | 45.931 | 81.342 | 116 | 13.84 | 3.66 |
| F | 1 | 1.799 | 30.487 | 49.974 | 83.773 | 195 | 21.66 | 6.01 |
| F | 1 | 1.760 | 31.174 | 49.347 | 83.270 | 177 | 20.44 | 5.53 |
| F | 1 | 1.861 | 29.149 | 48.299 | 82.721 | 161 | 18.42 | 5.00 |
| F | 1 | 1.800 | 30.469 | 49.982 | 83.790 | 196 | 21.67 | 6.03 |
| F | 1 | 1.915 | 33.537 | 49.606 | 83.336 | 178 | 20.94 | 5.59 |
| Ge | 1 | 1.761 | 29.447 | 48.376 | 82.717 | 611 | 5.04 | 1.36 |
| Ge | 1 | 1.680 | 27.711 | 49.140 | 83.361 | 700 | 5.44 | 1.52 |
| Ge | 1 | 1.679 | 28.339 | 48.970 | 83.168 | 671 | 5.35 | 1.47 |
| Ru | 1 | 1.800 | 27.420 | 48.664 | 83.015 | 910 | 3.75 | 1.03 |
| Ru | 1 | 1.816 | 26.470 | 47.462 | 82.270 | 779 | 3.29 | 0.89 |
| Ru | 1 | 1.799 | 26.728 | 48.413 | 82.877 | 887 | 3.65 | 1.01 |
| Hg | 1 | 2.266 | 8.499 | 39.619 | 77.982 | 136 | 0.16 | 0.04 |
| Hg | 1 | 2.239 | 8.514 | 39.673 | 78.010 | 145 | 0.17 | 0.04 |
| Pb | 1 | 2.394 | 6.723 | 39.281 | 77.811 | 84 | 0.09 | 0.02 |
| Pb | 1 | 1.938 | 12.747 | 41.572 | 79.044 | 500 | 0.52 | 0.14 |
| Pb | 1 | 2.015 | 13.658 | 41.468 | 78.965 | 471 | 0.50 | 0.13 |
| Pb | 1 | 1.938 | 12.564 | 41.349 | 78.922 | 459 | 0.48 | 0.13 |

### Limits

As a test, six supercells were drawn from the harmonic phonons' own distribution of displacements, with zero-point motion. This is the rms force that the harmonic constants miss in them, as a share of the whole, at the first of 100, 300 and 600 K where it passes 40%. The test's supercell is smaller than the phonons', and has harmonic constants of its own. A large share need not shift an element's mean frequency much.

| T (K) | All atoms of S349 | F | Ge | Ru | Hg | Pb |
| --- | --- | --- | --- | --- | --- | --- |
| 300 | 40% | 44% | 37% | 30% | 47% | 33% |
| 600 | 57% | 64% | 48% | 39% | 57% | 50% |

The motion is harmonic, so the peaks are symmetric. These values have no error bar of their own. With the force constants interpolated between the supercell's own wave vectors, S349 has imaginary modes down to 0.06i THz, which are left out of any sum that meets them. At q = (−1/17, 1/17, 2/17) in the conventional cell's reciprocal axes, interpolation gives 0.06i THz, and a supercell that holds that wave vector gives 0.18 THz. So that mode is an artefact of the interpolation. The potential has no spins, so magnetic order, its heat capacity and its coupling to the lattice are left out. In S349 57% of the rms force at 600 K isn't harmonic, so its values at that temperature and above are rough. For Hg in S349 47% of the rms force isn't harmonic at 300 K, so that element's motion is rough from there. No separate long-range electric term is added to the phonons, so the splitting of longitudinal from transverse optical modes is missing at Γ and rough near it. The Pb–F shell has no clear end, as the next distance after 2.394 Å is 2.486 Å. Neutrons are strongly absorbed by natural Hg, and that absorption is left out.
